# Simulated properties of SrVPo3, polymorph S29

The nominal charges in SrVPo3 are Sr +2, V +4 and Po -2. A structure search gave the polymorphs and their orderings their names. PET-MAD and PET-OMat are open learned potentials, and are named wherever they're used. Our DFT code, like VASP, is a plane-wave DFT code. These logs supplement a report on the compound, whose other calculations supply the inputs that aren't derived here.

S29, an ordered state, as partly relaxed in r²SCAN+rVV10 with no U, in fractional coordinates:
P1; a 9.500, b 14.526, c 14.941, α 89.8, β 89.9, γ 71.8
Sr 0.245 0.003 0.829
Sr 0.755 0.999 0.829
Sr 0.928 0.171 0.186
Sr 0.073 0.832 0.185
Sr 0.589 0.338 0.818
Sr 0.087 0.338 0.810
Sr 0.251 0.502 0.203
Sr 0.407 0.170 0.191
Sr 0.917 0.663 0.811
Sr 0.413 0.664 0.820
Sr 0.588 0.832 0.193
Sr 0.744 0.500 0.198
V 0.501 0.000 0.593
V 0.253 0.173 0.587
V 0.759 0.955 0.430
V 0.578 0.394 0.424
V 0.495 0.499 0.605
V 0.975 0.176 0.585
V 0.147 0.235 0.429
V 0.853 0.768 0.431
V 0.031 0.829 0.589
V 0.747 0.827 0.591
V 0.430 0.600 0.433
V 0.242 0.045 0.428
Po 0.498 0.000 0.006
Po 0.829 0.831 0.007
Po 0.934 0.146 0.410
Po 0.063 0.857 0.409
Po 0.644 0.295 0.579
Po 0.796 0.009 0.604
Po 0.082 0.832 0.773
Po 0.920 0.171 0.770
Po 0.741 0.005 0.250
Po 0.259 0.996 0.248
Po 0.665 0.167 0.007
Po 0.001 0.001 0.009
Po 0.828 0.339 0.005
Po 0.168 0.171 0.005
Po 0.282 0.472 0.459
Po 0.456 0.147 0.446
Po 0.963 0.655 0.578
Po 0.046 0.350 0.576
Po 0.422 0.156 0.738
Po 0.268 0.494 0.743
Po 0.087 0.339 0.273
Po 0.588 0.328 0.257
Po 0.999 0.503 0.005
Po 0.334 0.333 0.003
Po 0.171 0.664 0.008
Po 0.500 0.501 0.012
Po 0.544 0.856 0.447
Po 0.719 0.528 0.459
Po 0.205 0.991 0.602
Po 0.351 0.704 0.579
Po 0.729 0.509 0.738
Po 0.578 0.843 0.740
Po 0.410 0.669 0.264
Po 0.908 0.665 0.272
Po 0.334 0.835 0.009
Po 0.662 0.669 0.003
Sr has 9 Po at 3.34–3.92 Å; V has 4 to 6 Po at 2.63–3.31 Å (uncounted ones from 3.33); V–V contacts of 2.58–2.88 Å; Po–Po contacts of 3.22 Å.
By those neighbours, the Sr polyhedra share corners, edges and faces with one another and form sheets; the V polyhedra share corners, edges and faces with one another and form sheets. All the bonds between cations and anions together form a three-dimensional network.

A calculation below may use another cell or other axes, or relax the structure again.

## Magnetism of SrVPo3, polymorph S29

These runs look for the magnetic ground state. They fix a Hubbard U, try several fillings of the open shells, and go on to compare spin orders where there are any to compare.

Starting structure, polymorph S29, from a relaxation in r²SCAN+rVV10 that didn't meet its tolerances
atoms  volume (Å³ an atom)
60     32.648

Our DFT code, linear response in r²SCAN+U, polymorph S29, in a first state, with U in = V 4.0 eV, cell repeated 1×1×1
Crystal: 60 atoms, lattice volume = 1958.875 Å³
V (atom 0 and its equivalents): n₀ = 3.6967, χ₀ = -0.2926 eV⁻¹, χ = -0.1339 eV⁻¹, U = 4.067 eV
V (atom 1 and its equivalents): n₀ = 3.6817, χ₀ = -0.3734 eV⁻¹, χ = -0.1517 eV⁻¹, U = 3.948 eV
V (atom 2 and its equivalents): n₀ = 3.6807, χ₀ = -0.3261 eV⁻¹, χ = -0.1424 eV⁻¹, U = 3.974 eV
V (atom 3 and its equivalents): n₀ = 3.6156, χ₀ = -0.3993 eV⁻¹, χ = -0.1515 eV⁻¹, U = 4.107 eV
V (atom 4 and its equivalents): n₀ = 3.6393, χ₀ = -0.2937 eV⁻¹, χ = -0.1337 eV⁻¹, U = 4.085 eV
V (atom 5 and its equivalents): n₀ = 3.7194, χ₀ = -0.3499 eV⁻¹, χ = -0.1424 eV⁻¹, U = 4.176 eV
V (atom 6 and its equivalents): n₀ = 3.6305, χ₀ = -0.3768 eV⁻¹, χ = -0.1512 eV⁻¹, U = 3.992 eV
V (atom 7 and its equivalents): n₀ = 3.6287, χ₀ = -0.3811 eV⁻¹, χ = -0.1519 eV⁻¹, U = 3.992 eV
(the other sites' lines are left out, though they count in each element's mean)

Our DFT code, linear response in r²SCAN+U, polymorph S29, in the lowest state of the search below, with U in = V 4.05 eV, cell repeated 1×1×1
Crystal: 60 atoms, lattice volume = 1958.875 Å³
V (atom 0 and its equivalents): n₀ = 3.6944, χ₀ = -0.2909 eV⁻¹, χ = -0.1353 eV⁻¹, U = 3.972 eV
V (atom 1 and its equivalents): n₀ = 3.6777, χ₀ = -0.3839 eV⁻¹, χ = -0.1523 eV⁻¹, U = 4.000 eV
V (atom 2 and its equivalents): n₀ = 3.6735, χ₀ = -0.3259 eV⁻¹, χ = -0.1447 eV⁻¹, U = 3.861 eV
V (atom 3 and its equivalents): n₀ = 3.6115, χ₀ = -0.3944 eV⁻¹, χ = -0.1523 eV⁻¹, U = 4.041 eV
V (atom 4 and its equivalents): n₀ = 3.6352, χ₀ = -0.2911 eV⁻¹, χ = -0.1345 eV⁻¹, U = 4.015 eV
V (atom 5 and its equivalents): n₀ = 3.7162, χ₀ = -0.3563 eV⁻¹, χ = -0.1433 eV⁻¹, U = 4.183 eV
V (atom 6 and its equivalents): n₀ = 3.6249, χ₀ = -0.3789 eV⁻¹, χ = -0.1512 eV⁻¹, U = 4.007 eV
V (atom 7 and its equivalents): n₀ = 3.6259, χ₀ = -0.3793 eV⁻¹, χ = -0.1539 eV⁻¹, U = 3.891 eV
(the other sites' lines are left out, though they count in each element's mean)



Occupation-matrix control in r²SCAN+U, polymorph S29, V with 1 electrons: 5 of 5 starts converged (the shell has 5 high-spin fillings), and the lowest 5 are listed
start            above lowest (eV an ion)  gap (eV)  moments (μB)
↑ z2, ↓ none     0.0000                    0.00      V |m| 2.39 to 2.73 Po |m| 0.01 to 0.27
↑ xy, ↓ none     0.0311                    0.04      V |m| 2.38 to 2.74 Po |m| 0.01 to 0.26
↑ x2-y2, ↓ none  0.0311                    0.04      V |m| 2.38 to 2.74 Po |m| 0.01 to 0.26
↑ xz, ↓ none     0.0357                    0.03      V |m| 2.29 to 2.74 Po |m| 0.01 to 0.28
↑ yz, ↓ none     0.0793                    0.01      V |m| 0.83 to 2.73 Po |m| 0.01 to 0.28

The routes to the ground state at that U, polymorph S29. Each is named for its start, which the run is free to leave. The fillings tried have the nominal charge's count of electrons, or one within an electron of it. Where none of them beat the state that the search began with, an element's lowest filling is that state's
route                          E (eV)         gap (eV)  moments (μB)
lowest of all                  -686253.78435  0.082     V |m| 2.34 to 2.71 Po |m| 0.01 to 0.20
each element's lowest filling  -686252.26026  0.035     V |m| 2.38 to 2.74 Po |m| 0.01 to 0.26
Our code's search              -686253.78435  0.082     V |m| 2.34 to 2.71 Po |m| 0.01 to 0.20
U-ramping                      not converged            none

Unlike fillings after relaxation of the cell and atoms in r²SCAN+U+D4, polymorph S29. The spin orders are calculated on filling 1
state                      atoms  volume (Å³ an atom)  space group  E (eV)         gap (eV)  moments (μB)
filling 1 (stopped short)  60     34.454               P1           -686286.3153   0.0       V |m| 2.70 to 2.83 Po |m| 0.00 to 0.23
filling 2 (stopped short)  60     32.648               P1           -686276.15823  0.051     V |m| 2.30 to 2.73 Po |m| 0.01 to 0.27

The primitive cell to which the supercells and wavevectors below refer, and its spins, polymorph S29
a =   9.4994  -0.0400   0.0571  (Å; length 9.500)
b =   4.4719  13.6212  -0.0498  (Å; length 14.337)
c =   0.1033  -0.0195  15.9553  (Å; length 15.956)
element  fractional position   moment (μB)
V        0.5161 0.9904 0.6223  +2.75
V        0.3390 0.2267 0.5951  +2.70
V        0.7731 0.0135 0.4169  +2.78
V        0.5987 0.3144 0.4168  +2.77
V        0.6213 0.5066 0.5938  +2.76
V        0.9024 0.1856 0.6037  +2.80
V        0.0206 0.3601 0.4238  +2.77
V        0.8987 0.6631 0.4190  +2.79
V        0.1175 0.8532 0.5877  +2.80
V        0.8314 0.7931 0.6364  +2.83
V        0.3724 0.6579 0.4013  +2.75
V        0.2127 0.0222 0.4163  +2.79

Collinear spin orders in r²SCAN+U, polymorph S29: the lowest 14 of 26, each against parallel spins in its own supercell (rows of the matrix on the primitive cell)
supercell    spins         above parallel (meV a primitive cell)  gap (eV)
100/010/001  uuuuuuuuuduu  -64.375                                0.00
100/010/001  uuuuduuuuduu  -31.990                                0.00
100/010/001  udududduuddu  -8.101                                 0.00
100/010/001  udddddduduud  -4.693                                 0.00
100/010/001  udududddduuu  20.920                                 0.00
100/010/001  uduudduuuddu  27.089                                 0.00
100/010/001  udddduududdu  28.514                                 0.00
100/010/001  udduuduuuduu  29.517                                 0.00
100/010/001  udduududdudd  42.631                                 0.00
100/010/001  uuddduduuddu  52.419                                 0.00
100/010/001  uddduuduuddd  53.036                                 0.00
100/010/001  uuuuduuudddd  58.472                                 0.00
100/010/001  uuddduuududu  59.045                                 0.00
100/010/001  uuddduddudud  65.644                                 0.00

The order that is called the lowest from here on, polymorph S29
uuuuuuuuuduu in 100/010/001

Orders of polymorph S29 that are left out of that ranking and of the fit
supercell    spins         above parallel (meV a primitive cell)  why
100/010/001  uddudududuuu  47.407                                 A shell's filling changed, in it or in its cell's parallel start.
100/010/001  uudduuuudduu  -59.366                                A shell's filling changed, in it or in its cell's parallel start.
100/010/001  uudduuduuudd  106.327                                A shell's filling changed, in it or in its cell's parallel start.
100/010/001  ududduuduuud  83.533                                 A shell's filling changed, in it or in its cell's parallel start.
100/010/001  udduduuuudud  -3.481                                 A shell's filling changed, in it or in its cell's parallel start.
100/010/001  ududddduuuuu  -62.005                                A shell's filling changed, in it or in its cell's parallel start.
100/010/001  udduduuduudd  50.399                                 A shell's filling changed, in it or in its cell's parallel start.
100/010/001  uuuuuudddudu  27.312                                 A shell's filling changed, in it or in its cell's parallel start.
100/010/001  ududdddduddu  -96.603                                A shell's filling changed, in it or in its cell's parallel start.
100/010/001  ududdudduddu  -63.240                                A shell's filling changed, in it or in its cell's parallel start.
100/010/001  uduuduuuuduu  3.186                                  A shell's filling changed, in it or in its cell's parallel start.
100/010/001  uddddddduddd  -91.124                                A shell's filling changed, in it or in its cell's parallel start.

Heisenberg fit, E = −Σ J s·s′ over pairs of unit spins within 13.25 Å, polymorph S29: 26 orders, rms energy 77.158 meV, rms miss of an order that is left out 18.307 meV
pair  distance (Å)  pairs a cell  J (meV)         error (meV)
V–V   3.18–3.32     2             -15.120         1.641
V–V   3.44–3.44     1             -11.587         2.990
V–V   3.89–3.99     3             2.371           1.403
V–V   4.10–4.29     12            4.163           0.670
V–V   4.31–4.48     5             6.343           1.145
V–V   4.52–4.65     6             -1.528          1.101
V–V   4.74–4.82     5             -0.591          0.972
V–V   4.97–5.14     4             1.421           1.015
V–V   5.20–5.33     4             3.156           1.147
V–V   5.46–5.65     3             2.747           1.294
V–V   5.74–5.93     4             -0.374          0.829
V–V   6.04–6.19     4             not determined
V–V   6.33–6.51     7             not determined
V–V   6.57–6.76     7             not determined
V–V   6.79–6.99     5             not determined
V–V   7.01–7.14     2             not determined
V–V   7.22–7.38     6             not determined
V–V   7.45–7.54     6             not determined
V–V   7.68–7.85     10            not determined
V–V   7.94–8.14     7             not determined
V–V   8.20–8.38     4             not determined
V–V   8.51–8.66     8             not determined
V–V   8.74–8.93     8             not determined
V–V   8.98–9.18     5             not determined
V–V   9.24–9.43     6             not determined
V–V   9.48–9.67     18            not determined
V–V   9.69–9.83     6             not determined
V–V   9.90–10.05    9             not determined
V–V   10.10–10.28   11            not determined
V–V   10.32–10.48   6             not determined
V–V   10.52–10.66   9             not determined
V–V   10.72–10.91   7             not determined
V–V   10.93–11.07   7             not determined
V–V   11.17–11.36   7             not determined
V–V   11.47–11.61   5             not determined
V–V   11.68–11.88   12            not determined
V–V   11.94–12.13   8             not determined
V–V   12.17–12.35   8             not determined
V–V   12.39–12.59   11            not determined
V–V   12.59–12.76   7             not determined
V–V   12.80–13.00   13            not determined
V–V   13.02–13.22   11            not determined

Classical Monte Carlo on the fitted couplings, without anisotropy, polymorph S29. Those that aren't determined keep the damped fit's own values. The order parameter m is the root of the spins' share in their strongest wavevector, and the other columns are the largest cell's. χ is from the net moment's mean square with nothing subtracted, so in a cell with a net moment it grows with the cell
T (K)  m, 384 spins  m, 1152 spins  m, 4320 spins  C (k_B a spin)  χ (μB/T a spin)  net moment / saturation  wavevector
4.6    0.549         0.477          0.427          1.16            19.7             0.109                    0 0 0.333
5.68   0.562         0.466          0.347          1.12            26.8             0.138                    0 0 0.333
7.54   0.522         0.449          0.351          1.21            31.9             0.177                    0 0 0.333
10     0.482         0.399          0.308          1.15            15.4             0.140                    0 0 0.167
12.4   0.458         0.379          0.252          1.09            5.03             0.086                    0 0 0.333
16.4   0.440         0.331          0.224          0.99            4.28             0.090                    0 0 0.333
20.3   0.420         0.300          0.197          1.11            2.61             0.079                    0 0 0.167
26.9   0.399         0.272          0.159          0.99            0.81             0.050                    0 0.167 0.333
35.8   0.353         0.231          0.129          1.08            0.334            0.037                    0 0.5 0.333

Peaks in that Monte Carlo, polymorph S29
spins  peak of m's variance (K)  maximum of smoothed C (K)  its height (k_B a spin)
384    8.54                      8.69                       1.22
1152   11.4                      21.8                       1.20
4320   14.34                     5.68                       1.16
peak of m's variance for 8 sets of couplings drawn from the fit's errors, each cooled through half as many temperatures, 384 spins (K): 9.74, 13.11, 5.93, 6.88, 6.34, 20.26, 5.64, 13.26
their standard deviation (K): 5.13
m at the lowest temperature (2 K), from the smallest cell to the largest: 0.612, 0.555, 0.456
the largest cell's strongest wavevector at the 23 temperatures below the peak: 0 0 0.333 at 15; 0 0 0.167 at 4; 0.1 0 0.167 at 2; 0.1 0 0.667 at 1; others at 1
its highest m there: 0.456, too low to establish an order with one wavevector

The lowest order after its own relaxation in r²SCAN+U+D4, polymorph S29
state                         atoms  volume (Å³ an atom)  space group  E (eV)         gap (eV)  moments (μB)
lowest order (stopped short)  60     34.454               P1           -686286.37092  0.0       V |m| 2.70 to 2.80 Po |m| 0.00 to 0.22



Our DFT code, the lowest of the runs with spin–orbit coupling, polymorph S29. Fully relativistic potentials give this energy a zero of its own.
r²SCAN+U gives a shell that isn't half full too little orbital moment, in an f shell by several times, so its orbital and total moments here are unreliable
Magnetization: |M| = 28.9449 μB,  M = (-0.0767, +0.0258, +28.9447) μB
E sigma→0 (E₀):  -683981.985098 eV
--- Hubbard shell moments (per corrected site; Tr N in electrons; μ in μ_B) ---
  shell 0 (V): Tr N=3.5580  μ_S=(+0.0016, +0.0006, +3.0516)  μ_L=(-0.0082, -0.0012, +0.0210)  μ=(-0.0065, -0.0006, +3.0725)
  shell 1 (V): Tr N=3.4713  μ_S=(+0.0012, -0.0009, +2.9834)  μ_L=(+0.0009, +0.0090, -0.0059)  μ=(+0.0021, +0.0080, +2.9775)
  shell 2 (V): Tr N=3.5049  μ_S=(-0.0005, -0.0002, +3.0560)  μ_L=(-0.0069, -0.0036, -0.0087)  μ=(-0.0074, -0.0037, +3.0473)
  shell 3 (V): Tr N=3.4664  μ_S=(+0.0003, -0.0007, +3.0460)  μ_L=(-0.0018, +0.0019, -0.0123)  μ=(-0.0015, +0.0012, +3.0337)
  shell 4 (V): Tr N=3.4344  μ_S=(+0.0001, +0.0036, +2.9983)  μ_L=(-0.0275, +0.0084, -0.0347)  μ=(-0.0274, +0.0120, +2.9636)
  (the other shells' lines are left out)

### Limits

An order is the lowest only among the collinear ones that were tried, and on the one state of the open shells that they started from. Any temperature is for classical spins with fitted couplings. For an open f shell that isn't half filled, those leave out the shell's large anisotropy, and the temperature is no prediction.

## Thermal expansion and heat capacity of polymorph S29

The potential here is PET-MAD (pet-mad-s v1.6.0), an open one that learned r²SCAN and covers these elements. It has no spin–orbit coupling, and no bar covers that. Po is given a mass of 208.98, and the heat and damage of radioactive decay are left out.

A harmonic crystal doesn't expand. A real one does because its frequencies change with strain, so that straining it can lower the phonons' free energy at the cost of some elastic energy. Two routes are taken. The first expands to first order about the static structure, which gives every direction. The second finds the least of the free energy over several volumes, which also gives the bulk modulus against temperature, but it keeps the static shape of the cell at each volume. Neither includes the change of frequency that the phonons' own amplitudes bring.

### Polymorph S29

The structure (P1, 60 atoms) was taken from DFT and relaxed again in PET-MAD, since phonons need a structure at rest in the forces that are used. Its volume went from 32.648 to 32.494 Å³ per atom, a change of −0.5%, and the furthest that an atom moved within the cell was 0.403 Å. The conventional cell is then a = 9.447, b = 14.920 and c = 14.697 Å, with α = 90.0°, β = 90.0° and γ = 70.2°.

The force constants come from moving each of the 60 atoms of the primitive cell by ±0.02 Å along three axes, in a supercell of 240 atoms whose shortest repeat is 20.2 Å. On a mesh of 8×6×6 wave vectors, which avoids Γ, the frequencies reach 9.58 THz and average 2.86 THz. As interpolated, the lowest is imaginary, at 0.41i THz, and the 0.23% of the modes that are imaginary or under 0.1 THz are left out of every sum.

The softest interpolated modes were calculated again in supercells that hold their wave vectors, which are given in the conventional cell's reciprocal axes.

| q | Atoms in the supercell | Lowest mode as interpolated (THz) | Calculated directly (THz) |
| --- | --- | --- | --- |
| (0, 1/2, 1/2) | 120 | 0.41i | 0.52 |
| (0, 1/2, 1/4) | 240 | 0.41i | 0.48 |

The mesh's modes are spread as follows, per atom of the crystal. Each mode is divided among the elements by their shares of its kinetic energy.

| Frequency (THz) | All | V | Sr | Po |
| --- | --- | --- | --- | --- |
| 0.00 to 0.32 | 0.0069 | 0.0003 | 0.0006 | 0.0060 |
| 0.32 to 0.64 | 0.0487 | 0.0039 | 0.0034 | 0.0415 |
| 0.64 to 0.96 | 0.1297 | 0.0095 | 0.0084 | 0.1119 |
| 0.96 to 1.28 | 0.2498 | 0.0114 | 0.0250 | 0.2135 |
| 1.28 to 1.60 | 0.3559 | 0.0105 | 0.0388 | 0.3067 |
| 1.60 to 1.92 | 0.4037 | 0.0100 | 0.0380 | 0.3558 |
| 1.92 to 2.24 | 0.2896 | 0.0091 | 0.0413 | 0.2392 |
| 2.24 to 2.55 | 0.2442 | 0.0070 | 0.0705 | 0.1667 |
| 2.55 to 2.87 | 0.2286 | 0.0040 | 0.1048 | 0.1198 |
| 2.87 to 3.19 | 0.1944 | 0.0030 | 0.1047 | 0.0867 |
| 3.19 to 3.51 | 0.1153 | 0.0050 | 0.0714 | 0.0389 |
| 3.51 to 3.83 | 0.1264 | 0.0059 | 0.0808 | 0.0397 |
| 3.83 to 4.15 | 0.0472 | 0.0332 | 0.0071 | 0.0069 |
| 4.15 to 4.47 | 0.0361 | 0.0300 | 0.0016 | 0.0045 |
| 4.47 to 4.79 | 0.0365 | 0.0312 | 0.0006 | 0.0047 |
| 4.79 to 5.11 | 0.0594 | 0.0517 | 0.0008 | 0.0068 |
| 5.11 to 5.43 | 0.0208 | 0.0191 | 0.0001 | 0.0017 |
| 5.43 to 5.75 | 0.0167 | 0.0150 | 0.0000 | 0.0016 |
| 5.75 to 6.07 | 0.0759 | 0.0665 | 0.0006 | 0.0088 |
| 6.07 to 6.39 | 0.0574 | 0.0508 | 0.0004 | 0.0062 |
| 6.39 to 6.71 | 0.0500 | 0.0461 | 0.0001 | 0.0038 |
| 6.71 to 7.02 | 0.0333 | 0.0284 | 0.0001 | 0.0048 |
| 7.02 to 7.34 | 0.0472 | 0.0405 | 0.0002 | 0.0065 |
| 7.34 to 7.66 | 0.0528 | 0.0459 | 0.0001 | 0.0067 |
| 8.30 to 8.62 | 0.0167 | 0.0135 | 0.0000 | 0.0032 |
| 8.62 to 8.94 | 0.0167 | 0.0158 | 0.0000 | 0.0008 |
| 9.26 to 9.58 | 0.0333 | 0.0326 | 0.0001 | 0.0006 |

#### Heat capacity and entropy

With x = hν/kT, a mode adds k·x²eˣ/(eˣ − 1)² to the heat capacity, k[x/(eˣ − 1) − ln(1 − e⁻ˣ)] to the entropy, and hν/2 + kT ln(1 − e⁻ˣ) to the free energy. These are averaged over the mesh, and given per atom. The mean square frequency is 11.89 THz², which corresponds to a Debye temperature of (h/k)·√(5⟨ν²⟩/3) = 214 K.

| T (K) | Free energy (meV) | Energy (meV) | Entropy (k) | Cv (k) | Cv (J/(g K)) |
| --- | --- | --- | --- | --- | --- |
| 0 | 17.74 | 17.74 | 0.0000 | 0.0000 | 0.0000 |
| 30 | 17.20 | 18.87 | 0.6454 | 1.1469 | 0.0623 |
| 40 | 16.48 | 20.03 | 1.0308 | 1.5315 | 0.0832 |
| 50 | 15.43 | 21.48 | 1.4045 | 1.8141 | 0.0985 |
| 75 | 11.48 | 25.91 | 2.2332 | 2.2556 | 0.1225 |
| 100 | 5.91 | 31.06 | 2.9185 | 2.4983 | 0.1357 |
| 125 | −1.01 | 36.61 | 3.4928 | 2.6431 | 0.1435 |
| 150 | −9.08 | 42.41 | 3.9834 | 2.7346 | 0.1485 |
| 200 | −28.05 | 54.44 | 4.7860 | 2.8376 | 0.1541 |
| 250 | −50.09 | 66.79 | 5.4255 | 2.8902 | 0.1570 |
| 300 | −74.64 | 79.31 | 5.9553 | 2.9203 | 0.1586 |
| 350 | −101.30 | 91.94 | 6.4070 | 2.9390 | 0.1596 |
| 400 | −129.77 | 104.63 | 6.8003 | 2.9513 | 0.1603 |
| 450 | −159.83 | 117.37 | 7.1484 | 2.9599 | 0.1607 |
| 500 | −191.32 | 130.13 | 7.4606 | 2.9661 | 0.1611 |
| 600 | −258.01 | 155.73 | 8.0022 | 2.9742 | 0.1615 |
| 700 | −329.00 | 181.39 | 8.4611 | 2.9792 | 0.1618 |
| 800 | −403.66 | 207.07 | 8.8591 | 2.9824 | 0.1620 |
| 900 | −481.55 | 232.78 | 9.2105 | 2.9846 | 0.1621 |
| 1000 | −562.30 | 258.51 | 9.5251 | 2.9862 | 0.1622 |

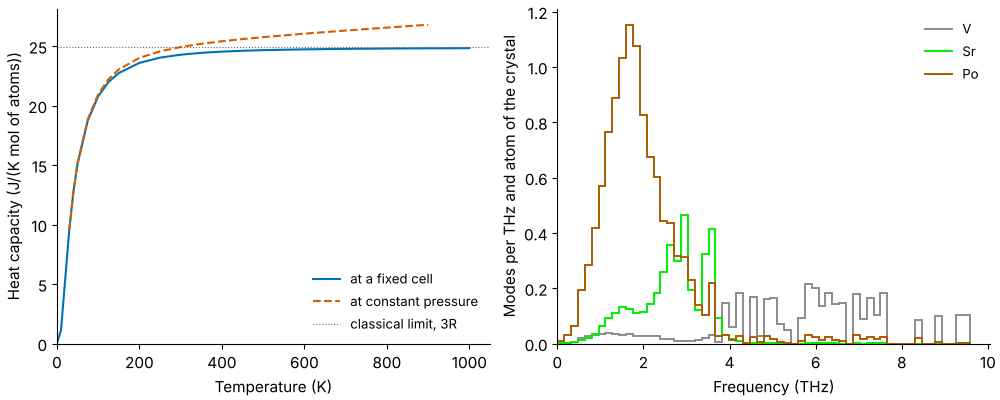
The lattice's heat capacity in S29 (left), and the density of the phonons from which it comes, divided among the elements by their shares of each mode's kinetic energy (right). The curve at constant pressure ends before the strain from warming passes 1.7% in the mean or 3% in one direction.

#### Stiffness

The cell was strained by ±0.6% in each of the six Voigt directions, with shears as engineering strains, and its atoms were relaxed each time. x, y and z are the Cartesian axes in which the conventional cell's unit vectors are a = (1.000, 0.019, −0.001), b = (0.320, 0.947, −0.002), c = (0.001, 0.002, 1.000). Stresses are in GPa, and positive in tension.

| Strain | xx | yy | zz | yz | xz | xy | Energy (meV/atom) | Largest shift (Å) |
| --- | --- | --- | --- | --- | --- | --- | --- | --- |
| +xx | 0.290 | 0.180 | 0.110 | 0.000 | 0.000 | −0.022 | 0.178 | 0.022 |
| −xx | −0.307 | −0.188 | −0.114 | 0.000 | 0.000 | 0.024 | 0.185 | 0.022 |
| +yy | 0.179 | 0.288 | 0.110 | 0.000 | 0.000 | −0.009 | 0.176 | 0.022 |
| −yy | −0.188 | −0.300 | −0.113 | −0.001 | 0.000 | 0.012 | 0.181 | 0.021 |
| +zz | 0.109 | 0.109 | 0.334 | 0.000 | 0.000 | −0.002 | 0.204 | 0.015 |
| −zz | −0.115 | −0.114 | −0.350 | 0.000 | −0.001 | 0.001 | 0.211 | 0.015 |
| +yz | 0.000 | −0.001 | −0.001 | 0.065 | −0.005 | 0.000 | 0.040 | 0.008 |
| −yz | −0.001 | −0.002 | −0.002 | −0.066 | 0.005 | 0.001 | 0.040 | 0.008 |
| +xz | −0.002 | 0.000 | −0.001 | −0.005 | 0.074 | 0.000 | 0.045 | 0.009 |
| −xz | −0.001 | 0.000 | −0.003 | 0.005 | −0.074 | 0.000 | 0.045 | 0.009 |
| +xy | −0.026 | −0.014 | −0.002 | −0.001 | 0.000 | 0.117 | 0.071 | 0.018 |
| −xy | 0.020 | 0.008 | 0.000 | 0.000 | 0.000 | −0.117 | 0.071 | 0.018 |

Each column of the stiffness is the difference between two such stresses over 0.012. So C₁₁ = (0.290 − (−0.307))/0.012 = 49.8 GPa. Making the matrix symmetric and giving it the relaxed structure's symmetry changes no entry by more than 0.1 GPa.

| C (GPa) | xx | yy | zz | yz | xz | xy |
| --- | --- | --- | --- | --- | --- | --- |
| xx | 49.8 | 30.6 | 18.6 | 0.0 | 0.0 | −3.8 |
| yy | 30.6 | 49.0 | 18.6 | 0.1 | 0.0 | −1.7 |
| zz | 18.6 | 18.6 | 57.0 | 0.1 | 0.1 | −0.2 |
| yz | 0.0 | 0.1 | 0.1 | 10.9 | −0.8 | −0.1 |
| xz | 0.0 | 0.0 | 0.1 | −0.8 | 12.3 | 0.0 |
| xy | −3.8 | −1.7 | −0.2 | −0.1 | 0.0 | 19.5 |

Its least eigenvalue is 10.5 GPa, so it resists every strain. Its inverse is the compliance S, and one over the sum of S's upper left nine entries is the static bulk modulus under even pressure, 32.2 GPa.

#### Grüneisen parameters

The force constants were calculated again in each of the twelve strained cells. A mode with eigenvector e and angular frequency ω then has γᵢ = −⟨e|∂D/∂εᵢ|e⟩/(2ω²) = −∂ln ω/∂εᵢ, where D is the dynamical matrix, and its volume parameter is the mean of γ along x, y and z. The optical modes at Γ are these. Modes within 0.005 THz share their mean. No separate long-range electric term is added to the phonons, so the splitting of longitudinal from transverse optical modes is missing at Γ and rough near it.

| Mode | THz | Mostly | γ xx | γ yy | γ zz | γ volume |
| --- | --- | --- | --- | --- | --- | --- |
| 4 | 0.67 | Po 89% | 0.78 | 0.95 | 3.70 | 1.81 |
| 5 | 0.68 | Po 87% | 0.80 | −1.89 | 3.41 | 0.78 |
| 6 | 0.74 | Po 89% | 1.79 | −0.22 | 4.11 | 1.90 |
| 7 | 0.77 | Po 84% | 1.27 | 2.74 | 2.77 | 2.26 |
| 8 | 0.83 | Po 78% | 1.10 | 3.39 | 4.30 | 2.93 |
| 9 | 0.85 | Po 80% | 5.11 | 2.33 | 2.84 | 3.43 |
| 10 | 0.91 | Po 79% | 2.16 | 1.45 | 3.14 | 2.25 |
| 11 | 0.92 | Po 92% | 2.87 | −1.40 | 0.23 | 0.57 |
| 12 | 0.98 | Po 86% | 0.48 | 1.49 | 1.19 | 1.05 |
| 13 | 1.00 | Po 86% | 1.09 | 1.60 | 1.40 | 1.36 |
| 14 | 1.03 | Po 83% | 1.60 | 2.80 | 2.09 | 2.16 |
| 15 | 1.08 | Po 81% | 2.23 | 2.58 | 1.18 | 1.99 |
| 16 | 1.10 | Po 83% | 2.05 | 1.77 | 3.10 | 2.30 |
| 17 | 1.12 | Po 84% | 1.09 | 0.82 | 3.36 | 1.76 |
| 18 | 1.14 | Po 84% | 1.95 | 1.04 | 2.43 | 1.81 |
| 19 | 1.17 | Po 84% | 3.32 | 1.94 | 2.84 | 2.70 |
| 20 | 1.21 | Po 86% | 1.85 | 2.53 | 0.98 | 1.78 |
| 21 | 1.22 | Po 87% | 1.71 | 1.41 | 1.56 | 1.56 |
| 22 | 1.23 | Po 84% | 1.70 | 2.71 | 1.17 | 1.86 |
| 23 | 1.25 | Po 88% | 2.42 | 2.11 | 1.24 | 1.92 |
| 24 | 1.26 | Po 87% | 2.15 | 1.85 | 1.17 | 1.72 |
| 25 | 1.27 | Po 96% | 0.09 | −0.80 | 2.94 | 0.74 |
| 26 | 1.28 | Po 87% | 2.74 | 2.54 | 2.17 | 2.48 |
| 27 | 1.31 | Po 86% | 2.42 | 2.13 | 1.48 | 2.01 |
| 28 | 1.32 | Po 94% | 0.91 | 0.96 | 1.74 | 1.20 |
| 29 | 1.32 | Po 90% | 0.91 | 0.96 | 1.74 | 1.20 |
| 30 | 1.34 | Po 88% | 1.51 | 1.94 | 2.07 | 1.84 |
| 31 | 1.35 | Po 87% | 2.12 | 2.39 | 1.51 | 2.01 |
| 32 | 1.36 | Po 90% | 3.05 | 1.96 | 1.70 | 2.24 |
| 33 | 1.40 | Po 86% | 2.23 | 1.92 | 2.97 | 2.37 |
| 34 | 1.42 | Po 85% | 1.58 | 0.78 | 1.39 | 1.25 |
| 35 | 1.43 | Po 89% | 2.52 | 3.09 | 2.33 | 2.65 |
| 36 | 1.43 | Po 85% | 1.87 | 1.49 | 2.19 | 1.85 |
| 37 | 1.45 | Po 88% | 2.09 | 2.03 | 2.12 | 2.08 |
| 38 | 1.45 | Po 84% | 2.09 | 2.03 | 2.12 | 2.08 |
| 39 | 1.47 | Po 87% | 1.85 | 1.52 | 2.43 | 1.93 |
| 40 | 1.48 | Po 90% | 1.75 | 2.06 | 1.99 | 1.93 |
| 41 | 1.49 | Po 89% | 2.21 | 2.28 | 2.17 | 2.22 |
| 42 | 1.50 | Po 86% | 1.81 | 1.56 | 0.93 | 1.44 |
| 43 | 1.51 | Po 88% | 2.28 | 2.58 | 1.60 | 2.15 |
| 44 | 1.53 | Po 88% | 1.90 | 1.75 | 1.80 | 1.82 |
| 45 | 1.53 | Po 86% | 1.90 | 1.75 | 1.80 | 1.82 |
| 46 | 1.54 | Po 88% | 1.87 | 1.82 | 2.10 | 1.93 |
| 47 | 1.54 | Po 89% | 1.70 | 1.83 | 1.60 | 1.71 |
| 48 | 1.56 | Po 91% | 1.31 | 0.70 | 2.39 | 1.47 |
| 49 | 1.57 | Po 88% | 1.15 | 1.40 | 1.68 | 1.41 |
| 50 | 1.59 | Po 87% | 1.64 | 1.92 | 1.73 | 1.76 |
| 51 | 1.59 | Po 90% | 1.64 | 1.92 | 1.73 | 1.76 |
| 52 | 1.62 | Po 85% | 1.25 | 1.08 | 0.62 | 0.98 |
| 53 | 1.65 | Po 91% | 1.08 | 0.67 | 1.92 | 1.22 |
| 54 | 1.66 | Po 89% | 1.04 | 1.45 | 2.36 | 1.62 |
| 55 | 1.67 | Po 85% | 1.20 | 1.47 | 1.28 | 1.32 |
| 56 | 1.68 | Po 92% | 1.43 | 1.70 | 1.45 | 1.53 |
| 57 | 1.68 | Po 91% | 1.43 | 1.70 | 1.45 | 1.53 |
| 58 | 1.69 | Po 91% | 1.35 | 1.97 | 1.72 | 1.68 |
| 59 | 1.71 | Po 91% | 1.41 | 1.23 | 1.47 | 1.37 |
| 60 | 1.72 | Po 92% | 2.05 | 1.68 | 1.32 | 1.68 |
| 61 | 1.72 | Po 81% | 1.68 | 1.63 | 2.27 | 1.86 |
| 62 | 1.73 | Po 87% | 1.77 | 1.73 | 2.13 | 1.87 |
| 63 | 1.76 | Po 89% | 0.68 | 0.95 | 1.61 | 1.08 |
| 64 | 1.77 | Po 85% | 0.70 | 1.18 | 2.13 | 1.34 |
| 65 | 1.78 | Po 84% | 0.94 | 1.03 | 2.21 | 1.40 |
| 66 | 1.78 | Po 92% | 0.41 | 0.61 | 2.18 | 1.07 |
| 67 | 1.80 | Po 90% | 1.17 | 1.03 | 2.09 | 1.43 |
| 68 | 1.81 | Po 90% | 1.74 | 1.57 | 1.35 | 1.55 |
| 69 | 1.84 | Po 86% | 1.59 | 1.88 | 1.79 | 1.75 |
| 70 | 1.86 | Po 90% | 1.34 | 1.86 | 1.70 | 1.63 |
| 71 | 1.87 | Po 89% | 0.82 | 0.97 | 1.70 | 1.16 |
| 72 | 1.89 | Po 88% | 0.95 | 1.27 | 2.01 | 1.41 |
| 73 | 1.89 | Po 86% | 1.44 | 1.46 | 1.43 | 1.44 |
| 74 | 1.90 | Po 81% | 1.32 | 1.16 | 1.76 | 1.42 |
| 75 | 1.91 | Po 75% | 1.83 | 1.40 | 1.48 | 1.57 |
| 76 | 1.94 | Po 90% | 1.44 | 1.16 | 2.33 | 1.64 |
| 77 | 1.95 | Po 83% | 1.97 | 2.28 | 1.45 | 1.90 |
| 78 | 1.97 | Po 88% | 1.48 | 1.78 | 1.63 | 1.63 |
| 79 | 1.98 | Po 84% | 1.66 | 1.67 | 1.30 | 1.55 |
| 80 | 2.01 | Po 80% | 0.79 | 1.24 | 1.72 | 1.25 |
| 81 | 2.02 | Po 88% | 1.49 | 1.57 | 1.71 | 1.59 |
| 82 | 2.03 | Po 85% | 1.49 | 1.57 | 1.71 | 1.59 |
| 83 | 2.04 | Po 82% | 2.44 | 2.10 | 1.21 | 1.92 |
| 84 | 2.06 | Po 84% | 2.46 | 2.09 | 1.14 | 1.90 |
| 85 | 2.09 | Po 84% | 1.25 | 1.57 | 0.88 | 1.23 |
| 86 | 2.10 | Po 75% | 2.07 | 1.86 | 1.87 | 1.94 |
| 87 | 2.11 | Po 72% | 1.96 | 1.89 | 1.83 | 1.90 |
| 88 | 2.17 | Po 80% | 0.94 | 1.43 | 1.80 | 1.39 |
| 89 | 2.21 | Po 86% | 1.00 | 1.12 | 1.12 | 1.08 |
| 90 | 2.23 | Po 78% | 0.74 | 1.34 | 1.16 | 1.08 |
| 91 | 2.24 | Po 74% | 1.42 | 1.65 | 1.91 | 1.66 |
| 92 | 2.24 | Po 72% | 1.42 | 1.65 | 1.91 | 1.66 |
| 93 | 2.26 | Po 81% | 0.88 | 0.44 | 2.54 | 1.29 |
| 94 | 2.30 | Po 55% | 1.66 | 1.60 | 2.76 | 2.00 |
| 95 | 2.32 | Po 85% | 0.48 | 0.39 | 1.39 | 0.75 |
| 96 | 2.35 | Po 64% | 1.67 | 1.39 | 2.45 | 1.84 |
| 97 | 2.36 | Po 83% | 0.29 | 0.98 | 1.48 | 0.92 |
| 98 | 2.37 | Po 65% | 1.34 | 1.12 | 2.39 | 1.62 |
| 99 | 2.42 | Po 89% | 0.78 | 1.02 | 1.02 | 0.94 |
| 100 | 2.45 | Po 55% | 2.25 | 1.99 | 2.05 | 2.10 |
| 101 | 2.49 | Po 68% | 1.10 | 1.21 | 1.97 | 1.43 |
| 102 | 2.51 | Sr 50% | 2.02 | 2.08 | 2.56 | 2.22 |
| 103 | 2.51 | Sr 52% | 2.02 | 2.08 | 2.56 | 2.22 |
| 104 | 2.54 | Sr 58% | 2.06 | 1.85 | 2.83 | 2.25 |
| 105 | 2.55 | Sr 52% | 2.59 | 2.68 | 2.03 | 2.43 |
| 106 | 2.56 | Po 57% | 1.97 | 2.20 | 2.17 | 2.11 |
| 107 | 2.61 | Sr 56% | 2.29 | 2.35 | 2.05 | 2.23 |
| 108 | 2.62 | Po 49% | 1.82 | 1.47 | 2.35 | 1.88 |
| 109 | 2.64 | Po 71% | 2.36 | 1.14 | 1.34 | 1.61 |
| 110 | 2.66 | Sr 50% | 1.99 | 1.35 | 2.34 | 1.90 |
| 111 | 2.67 | Po 74% | 1.21 | 0.81 | 1.94 | 1.32 |
| 112 | 2.68 | Sr 52% | 1.72 | 1.59 | 2.29 | 1.87 |
| 113 | 2.71 | Sr 69% | 2.16 | 2.38 | 2.64 | 2.39 |
| 114 | 2.75 | Sr 57% | 2.35 | 2.39 | 2.59 | 2.44 |
| 115 | 2.78 | Sr 62% | 2.24 | 2.48 | 2.28 | 2.34 |
| 116 | 2.85 | Sr 71% | 2.32 | 2.14 | 2.13 | 2.20 |
| 117 | 2.85 | Sr 50% | 2.32 | 2.14 | 2.13 | 2.20 |
| 118 | 2.87 | Po 55% | 1.35 | 1.50 | 2.58 | 1.81 |
| 119 | 2.89 | Po 60% | 2.38 | 2.75 | 1.67 | 2.27 |
| 120 | 2.90 | Sr 67% | 2.06 | 2.30 | 2.77 | 2.37 |
| 121 | 2.96 | Sr 61% | 1.80 | 1.47 | 2.75 | 2.00 |
| 122 | 2.97 | Sr 57% | 2.01 | 1.94 | 2.41 | 2.12 |
| 123 | 3.01 | Sr 57% | 2.05 | 2.37 | 1.83 | 2.08 |
| 124 | 3.03 | Sr 67% | 2.12 | 1.92 | 1.91 | 1.98 |
| 125 | 3.04 | Po 70% | 2.21 | 2.13 | 1.98 | 2.11 |
| 126 | 3.09 | Sr 77% | 2.64 | 2.79 | 1.51 | 2.31 |
| 127 | 3.13 | Sr 63% | 1.96 | 1.71 | 1.40 | 1.69 |
| 128 | 3.13 | Po 77% | 1.96 | 1.71 | 1.40 | 1.69 |
| 129 | 3.20 | Po 82% | 2.30 | 2.03 | 1.77 | 2.03 |
| 130 | 3.24 | Po 93% | 2.36 | 2.41 | 1.58 | 2.12 |
| 131 | 3.27 | Po 54% | 1.44 | 1.45 | 1.08 | 1.32 |
| 132 | 3.35 | Sr 61% | 2.22 | 2.17 | 1.83 | 2.07 |
| 133 | 3.37 | Sr 64% | 1.81 | 2.05 | 1.34 | 1.74 |
| 134 | 3.45 | Sr 73% | 2.29 | 1.60 | 1.89 | 1.92 |
| 135 | 3.48 | Sr 68% | 2.09 | 1.61 | 2.98 | 2.23 |
| 136 | 3.50 | Sr 63% | 1.72 | 1.58 | 2.83 | 2.04 |
| 137 | 3.51 | Sr 79% | 2.42 | 2.07 | 1.97 | 2.15 |
| 138 | 3.54 | Sr 74% | 2.02 | 1.68 | 1.74 | 1.81 |
| 139 | 3.56 | Sr 69% | 1.90 | 1.81 | 2.19 | 1.97 |
| 140 | 3.57 | Po 69% | 0.39 | 0.63 | 1.25 | 0.76 |
| 141 | 3.61 | Sr 69% | 2.04 | 1.80 | 1.91 | 1.91 |
| 142 | 3.66 | Sr 72% | 1.50 | 1.31 | 3.37 | 2.06 |
| 143 | 3.68 | Sr 74% | 2.08 | 1.64 | 2.16 | 1.96 |
| 144 | 3.78 | Sr 75% | 1.29 | 1.38 | 2.73 | 1.80 |
| 145 | 3.89 | V 85% | 1.61 | 0.37 | −0.12 | 0.62 |
| 146 | 3.92 | V 57% | 1.29 | 0.30 | 0.46 | 0.68 |
| 147 | 4.17 | V 70% | 0.59 | 0.54 | 1.15 | 0.76 |
| 148 | 4.25 | V 80% | 1.00 | 1.99 | −0.37 | 0.87 |
| 149 | 4.29 | V 86% | 0.89 | 1.34 | −0.42 | 0.60 |
| 150 | 4.49 | V 90% | −0.24 | −0.59 | 1.67 | 0.28 |
| 151 | 4.64 | V 80% | −0.91 | −1.06 | −2.22 | −1.39 |
| 152 | 4.79 | V 85% | −0.03 | 0.29 | 0.54 | 0.26 |
| 153 | 4.88 | V 83% | −0.36 | 0.06 | 0.58 | 0.09 |
| 154 | 4.98 | V 92% | 0.06 | −0.37 | 0.26 | −0.02 |
| 155 | 5.12 | V 90% | 0.69 | 0.12 | 0.69 | 0.50 |
| 156 | 5.25 | V 91% | 0.35 | 0.01 | −0.22 | 0.05 |
| 157 | 5.69 | V 91% | 0.18 | 0.12 | −0.16 | 0.05 |
| 158 | 5.78 | V 87% | −0.31 | 0.04 | 0.82 | 0.18 |
| 159 | 5.86 | V 87% | −0.30 | 0.22 | 1.16 | 0.36 |
| 160 | 5.90 | V 88% | 0.08 | −0.33 | 0.97 | 0.24 |
| 161 | 6.01 | V 87% | −0.28 | 0.11 | 0.68 | 0.17 |
| 162 | 6.09 | V 89% | −0.05 | −0.03 | 1.42 | 0.45 |
| 163 | 6.16 | V 90% | 0.27 | 0.25 | 1.22 | 0.58 |
| 164 | 6.23 | V 87% | 0.51 | −0.09 | 0.61 | 0.34 |
| 165 | 6.32 | V 89% | 0.44 | 0.19 | 0.86 | 0.50 |
| 166 | 6.52 | V 91% | 0.23 | 0.27 | 1.49 | 0.66 |
| 167 | 6.56 | V 91% | 0.20 | 0.32 | 1.31 | 0.61 |
| 168 | 6.63 | V 94% | −0.09 | 0.46 | −0.25 | 0.04 |
| 169 | 6.90 | V 84% | −0.13 | 0.07 | 1.09 | 0.34 |
| 170 | 6.97 | V 86% | −0.60 | −0.59 | 0.70 | −0.16 |
| 171 | 7.07 | V 85% | −0.58 | −0.47 | 0.78 | −0.09 |
| 172 | 7.22 | V 86% | −0.49 | −0.47 | 1.10 | 0.05 |
| 173 | 7.32 | V 86% | −0.40 | −0.30 | 1.15 | 0.15 |
| 174 | 7.37 | V 86% | −0.59 | −0.46 | 0.94 | −0.04 |
| 175 | 7.56 | V 87% | −0.23 | −0.24 | 0.93 | 0.15 |
| 176 | 7.63 | V 88% | −0.02 | 0.01 | 1.01 | 0.33 |
| 177 | 8.36 | V 81% | −0.10 | 0.20 | 0.06 | 0.05 |
| 178 | 8.86 | V 95% | −0.84 | −0.26 | −0.49 | −0.53 |
| 179 | 9.39 | V 97% | −0.02 | −0.12 | 0.34 | 0.07 |
| 180 | 9.58 | V 98% | 0.03 | 0.13 | 0.25 | 0.13 |

Over the whole mesh, with the branches numbered by frequency at each wave vector:

| Branch | Range (THz) | Mean γ | Its standard deviation | Heat capacity at 300 K (k) | Mostly |
| --- | --- | --- | --- | --- | --- |
| 1 | 0.41i to 0.62 | 4.47 | 9.91 | 0.583 | Po 90% |
| 2 | 0.12 to 0.65 | 2.45 | 1.12 | 1.000 | Po 84% |
| 3 | 0.20 to 0.70 | 2.63 | 1.21 | 0.999 | Po 85% |
| 4 | 0.52 to 0.73 | 2.27 | 0.88 | 0.999 | Po 85% |
| 5 | 0.60 to 0.76 | 1.97 | 1.27 | 0.999 | Po 86% |
| 6 | 0.65 to 0.82 | 2.31 | 1.04 | 0.999 | Po 86% |
| 7 | 0.69 to 0.85 | 2.34 | 0.93 | 0.999 | Po 86% |
| 8 | 0.72 to 0.88 | 2.27 | 0.90 | 0.999 | Po 86% |
| 9 | 0.77 to 0.92 | 2.31 | 1.10 | 0.998 | Po 86% |
| 10 | 0.80 to 0.94 | 2.02 | 0.98 | 0.998 | Po 87% |
| 11 | 0.87 to 0.98 | 1.87 | 0.64 | 0.998 | Po 86% |
| 12 | 0.91 to 1.01 | 1.79 | 0.56 | 0.998 | Po 86% |
| 13 | 0.95 to 1.05 | 2.08 | 0.52 | 0.998 | Po 85% |
| 14 | 0.97 to 1.05 | 2.05 | 0.56 | 0.998 | Po 85% |
| 15 | 1.00 to 1.08 | 1.93 | 0.49 | 0.998 | Po 85% |
| 16 | 1.02 to 1.11 | 1.96 | 0.47 | 0.998 | Po 86% |
| 17 | 1.05 to 1.13 | 1.96 | 0.50 | 0.998 | Po 86% |
| 18 | 1.07 to 1.15 | 1.90 | 0.36 | 0.997 | Po 86% |
| 19 | 1.08 to 1.17 | 1.78 | 0.33 | 0.997 | Po 85% |
| 20 | 1.11 to 1.19 | 1.81 | 0.34 | 0.997 | Po 85% |
| 21 | 1.14 to 1.21 | 1.64 | 0.26 | 0.997 | Po 86% |
| 22 | 1.16 to 1.23 | 1.63 | 0.28 | 0.997 | Po 85% |
| 23 | 1.18 to 1.25 | 1.57 | 0.33 | 0.997 | Po 85% |
| 24 | 1.20 to 1.26 | 1.54 | 0.29 | 0.997 | Po 86% |
| 25 | 1.22 to 1.27 | 1.49 | 0.27 | 0.997 | Po 86% |
| 26 | 1.23 to 1.29 | 1.52 | 0.27 | 0.997 | Po 86% |
| 27 | 1.25 to 1.31 | 1.48 | 0.35 | 0.997 | Po 86% |
| 28 | 1.27 to 1.32 | 1.55 | 0.32 | 0.996 | Po 86% |
| 29 | 1.28 to 1.33 | 1.49 | 0.21 | 0.996 | Po 86% |
| 30 | 1.30 to 1.36 | 1.57 | 0.24 | 0.996 | Po 86% |
| 31 | 1.32 to 1.37 | 1.59 | 0.27 | 0.996 | Po 86% |
| 32 | 1.34 to 1.39 | 1.59 | 0.28 | 0.996 | Po 86% |
| 33 | 1.35 to 1.40 | 1.59 | 0.28 | 0.996 | Po 86% |
| 34 | 1.37 to 1.42 | 1.62 | 0.27 | 0.996 | Po 86% |
| 35 | 1.38 to 1.43 | 1.62 | 0.22 | 0.996 | Po 86% |
| 36 | 1.40 to 1.44 | 1.64 | 0.21 | 0.996 | Po 86% |
| 37 | 1.41 to 1.45 | 1.58 | 0.21 | 0.996 | Po 85% |
| 38 | 1.42 to 1.47 | 1.58 | 0.20 | 0.996 | Po 85% |
| 39 | 1.43 to 1.50 | 1.58 | 0.19 | 0.995 | Po 86% |
| 40 | 1.45 to 1.51 | 1.54 | 0.20 | 0.995 | Po 86% |
| 41 | 1.46 to 1.53 | 1.50 | 0.20 | 0.995 | Po 86% |
| 42 | 1.46 to 1.54 | 1.49 | 0.22 | 0.995 | Po 86% |
| 43 | 1.49 to 1.55 | 1.47 | 0.20 | 0.995 | Po 86% |
| 44 | 1.51 to 1.57 | 1.52 | 0.23 | 0.995 | Po 86% |
| 45 | 1.52 to 1.59 | 1.51 | 0.21 | 0.995 | Po 86% |
| 46 | 1.53 to 1.60 | 1.56 | 0.19 | 0.995 | Po 87% |
| 47 | 1.55 to 1.61 | 1.55 | 0.20 | 0.995 | Po 87% |
| 48 | 1.56 to 1.63 | 1.53 | 0.23 | 0.995 | Po 87% |
| 49 | 1.57 to 1.64 | 1.54 | 0.21 | 0.995 | Po 87% |
| 50 | 1.59 to 1.65 | 1.52 | 0.20 | 0.994 | Po 88% |
| 51 | 1.60 to 1.67 | 1.55 | 0.21 | 0.994 | Po 88% |
| 52 | 1.62 to 1.68 | 1.51 | 0.19 | 0.994 | Po 87% |
| 53 | 1.63 to 1.69 | 1.52 | 0.17 | 0.994 | Po 88% |
| 54 | 1.64 to 1.70 | 1.51 | 0.18 | 0.994 | Po 87% |
| 55 | 1.65 to 1.71 | 1.53 | 0.23 | 0.994 | Po 88% |
| 56 | 1.66 to 1.73 | 1.51 | 0.16 | 0.994 | Po 88% |
| 57 | 1.67 to 1.74 | 1.48 | 0.18 | 0.994 | Po 88% |
| 58 | 1.69 to 1.75 | 1.53 | 0.14 | 0.994 | Po 88% |
| 59 | 1.70 to 1.77 | 1.57 | 0.12 | 0.994 | Po 88% |
| 60 | 1.71 to 1.77 | 1.57 | 0.14 | 0.994 | Po 88% |
| 61 | 1.72 to 1.79 | 1.59 | 0.14 | 0.993 | Po 88% |
| 62 | 1.73 to 1.80 | 1.60 | 0.14 | 0.993 | Po 88% |
| 63 | 1.75 to 1.81 | 1.58 | 0.16 | 0.993 | Po 88% |
| 64 | 1.76 to 1.82 | 1.52 | 0.15 | 0.993 | Po 89% |
| 65 | 1.77 to 1.83 | 1.54 | 0.14 | 0.993 | Po 88% |
| 66 | 1.79 to 1.85 | 1.61 | 0.16 | 0.993 | Po 88% |
| 67 | 1.79 to 1.86 | 1.61 | 0.13 | 0.993 | Po 88% |
| 68 | 1.81 to 1.88 | 1.60 | 0.14 | 0.993 | Po 89% |
| 69 | 1.81 to 1.89 | 1.56 | 0.12 | 0.993 | Po 89% |
| 70 | 1.85 to 1.90 | 1.58 | 0.14 | 0.992 | Po 90% |
| 71 | 1.86 to 1.92 | 1.54 | 0.11 | 0.992 | Po 90% |
| 72 | 1.88 to 1.94 | 1.54 | 0.12 | 0.992 | Po 88% |
| 73 | 1.90 to 1.97 | 1.53 | 0.14 | 0.992 | Po 87% |
| 74 | 1.90 to 1.99 | 1.53 | 0.15 | 0.992 | Po 87% |
| 75 | 1.91 to 2.01 | 1.47 | 0.12 | 0.992 | Po 87% |
| 76 | 1.93 to 2.02 | 1.53 | 0.16 | 0.992 | Po 86% |
| 77 | 1.95 to 2.04 | 1.60 | 0.22 | 0.992 | Po 85% |
| 78 | 1.97 to 2.06 | 1.62 | 0.18 | 0.991 | Po 84% |
| 79 | 1.98 to 2.07 | 1.56 | 0.19 | 0.991 | Po 83% |
| 80 | 2.01 to 2.08 | 1.51 | 0.26 | 0.991 | Po 84% |
| 81 | 2.02 to 2.10 | 1.52 | 0.26 | 0.991 | Po 83% |
| 82 | 2.03 to 2.12 | 1.53 | 0.26 | 0.991 | Po 82% |
| 83 | 2.04 to 2.14 | 1.57 | 0.23 | 0.991 | Po 81% |
| 84 | 2.07 to 2.16 | 1.66 | 0.21 | 0.991 | Po 80% |
| 85 | 2.09 to 2.17 | 1.60 | 0.22 | 0.990 | Po 82% |
| 86 | 2.11 to 2.18 | 1.58 | 0.25 | 0.990 | Po 81% |
| 87 | 2.12 to 2.22 | 1.63 | 0.23 | 0.990 | Po 79% |
| 88 | 2.16 to 2.25 | 1.63 | 0.24 | 0.990 | Po 78% |
| 89 | 2.18 to 2.26 | 1.67 | 0.25 | 0.990 | Po 75% |
| 90 | 2.20 to 2.28 | 1.56 | 0.19 | 0.989 | Po 76% |
| 91 | 2.22 to 2.29 | 1.54 | 0.23 | 0.989 | Po 75% |
| 92 | 2.24 to 2.33 | 1.59 | 0.22 | 0.989 | Po 73% |
| 93 | 2.25 to 2.35 | 1.55 | 0.21 | 0.989 | Po 75% |
| 94 | 2.29 to 2.36 | 1.43 | 0.25 | 0.989 | Po 75% |
| 95 | 2.31 to 2.38 | 1.31 | 0.26 | 0.988 | Po 77% |
| 96 | 2.33 to 2.40 | 1.42 | 0.28 | 0.988 | Po 75% |
| 97 | 2.35 to 2.43 | 1.51 | 0.24 | 0.988 | Po 73% |
| 98 | 2.37 to 2.45 | 1.63 | 0.21 | 0.988 | Po 69% |
| 99 | 2.39 to 2.46 | 1.82 | 0.43 | 0.987 | Po 65% |
| 100 | 2.42 to 2.48 | 1.89 | 0.23 | 0.987 | Po 59% |
| 101 | 2.46 to 2.51 | 1.89 | 0.25 | 0.987 | Po 58% |
| 102 | 2.48 to 2.52 | 1.79 | 0.23 | 0.987 | Po 60% |
| 103 | 2.49 to 2.55 | 1.87 | 0.31 | 0.987 | Po 62% |
| 104 | 2.52 to 2.56 | 1.92 | 0.25 | 0.986 | Po 59% |
| 105 | 2.55 to 2.58 | 1.94 | 0.32 | 0.986 | Po 61% |
| 106 | 2.57 to 2.60 | 1.92 | 0.29 | 0.986 | Po 59% |
| 107 | 2.59 to 2.62 | 1.99 | 0.24 | 0.986 | Po 54% |
| 108 | 2.60 to 2.64 | 2.26 | 0.28 | 0.985 | Po 50% |
| 109 | 2.62 to 2.67 | 2.19 | 0.28 | 0.985 | Po 50% |
| 110 | 2.64 to 2.69 | 2.07 | 0.24 | 0.985 | Po 52% |
| 111 | 2.66 to 2.71 | 1.97 | 0.26 | 0.985 | Po 54% |
| 112 | 2.68 to 2.73 | 2.06 | 0.25 | 0.985 | Po 50% |
| 113 | 2.70 to 2.75 | 1.90 | 0.26 | 0.984 | Po 56% |
| 114 | 2.73 to 2.78 | 2.25 | 0.19 | 0.984 | Po 52% |
| 115 | 2.76 to 2.81 | 2.11 | 0.22 | 0.984 | Po 53% |
| 116 | 2.78 to 2.85 | 2.07 | 0.19 | 0.983 | Po 53% |
| 117 | 2.82 to 2.87 | 2.11 | 0.18 | 0.983 | Sr 55% |
| 118 | 2.84 to 2.88 | 2.10 | 0.18 | 0.983 | Sr 52% |
| 119 | 2.87 to 2.91 | 2.21 | 0.18 | 0.982 | Sr 56% |
| 120 | 2.88 to 2.93 | 2.23 | 0.13 | 0.982 | Sr 62% |
| 121 | 2.91 to 2.96 | 2.18 | 0.10 | 0.982 | Sr 62% |
| 122 | 2.92 to 2.98 | 2.19 | 0.08 | 0.982 | Sr 60% |
| 123 | 2.95 to 3.01 | 2.16 | 0.10 | 0.981 | Sr 57% |
| 124 | 2.96 to 3.03 | 2.18 | 0.11 | 0.981 | Sr 59% |
| 125 | 2.99 to 3.04 | 2.12 | 0.13 | 0.981 | Sr 59% |
| 126 | 3.00 to 3.09 | 2.17 | 0.15 | 0.981 | Sr 61% |
| 127 | 3.01 to 3.13 | 2.15 | 0.24 | 0.980 | Sr 57% |
| 128 | 3.04 to 3.14 | 1.75 | 0.47 | 0.980 | Po 57% |
| 129 | 3.08 to 3.22 | 1.95 | 0.26 | 0.979 | Po 63% |
| 130 | 3.10 to 3.25 | 1.62 | 0.37 | 0.979 | Po 78% |
| 131 | 3.21 to 3.30 | 1.44 | 0.17 | 0.978 | Po 57% |
| 132 | 3.31 to 3.36 | 1.86 | 0.09 | 0.977 | Sr 62% |
| 133 | 3.33 to 3.38 | 2.07 | 0.12 | 0.976 | Sr 69% |
| 134 | 3.41 to 3.45 | 1.91 | 0.09 | 0.975 | Sr 73% |
| 135 | 3.44 to 3.48 | 2.28 | 0.05 | 0.975 | Sr 76% |
| 136 | 3.46 to 3.50 | 2.18 | 0.07 | 0.975 | Sr 73% |
| 137 | 3.50 to 3.53 | 1.94 | 0.10 | 0.974 | Sr 68% |
| 138 | 3.52 to 3.54 | 1.78 | 0.22 | 0.974 | Sr 63% |
| 139 | 3.54 to 3.57 | 1.86 | 0.13 | 0.974 | Sr 66% |
| 140 | 3.56 to 3.58 | 1.21 | 0.36 | 0.973 | Po 53% |
| 141 | 3.58 to 3.62 | 1.60 | 0.44 | 0.973 | Sr 55% |
| 142 | 3.59 to 3.66 | 2.00 | 0.03 | 0.972 | Sr 74% |
| 143 | 3.66 to 3.68 | 1.99 | 0.03 | 0.972 | Sr 72% |
| 144 | 3.70 to 3.77 | 1.83 | 0.04 | 0.971 | Sr 75% |
| 145 | 3.88 to 3.89 | 0.59 | 0.02 | 0.968 | V 84% |
| 146 | 3.91 to 3.94 | 0.70 | 0.06 | 0.968 | V 58% |
| 147 | 4.08 to 4.17 | 0.72 | 0.06 | 0.964 | V 69% |
| 148 | 4.24 to 4.26 | 1.00 | 0.08 | 0.962 | V 83% |
| 149 | 4.28 to 4.31 | 0.51 | 0.07 | 0.962 | V 86% |
| 150 | 4.49 to 4.51 | 0.35 | 0.11 | 0.958 | V 90% |
| 151 | 4.57 to 4.64 | −1.44 | 0.06 | 0.956 | V 81% |
| 152 | 4.79 to 4.81 | 0.08 | 0.12 | 0.952 | V 84% |
| 153 | 4.85 to 4.88 | 0.19 | 0.07 | 0.951 | V 85% |
| 154 | 4.97 to 4.98 | 0.14 | 0.13 | 0.949 | V 90% |
| 155 | 5.10 to 5.12 | 0.30 | 0.15 | 0.946 | V 90% |
| 156 | 5.24 to 5.30 | 0.07 | 0.02 | 0.943 | V 92% |
| 157 | 5.69 to 5.70 | 0.01 | 0.02 | 0.934 | V 90% |
| 158 | 5.78 to 5.82 | 0.26 | 0.04 | 0.931 | V 87% |
| 159 | 5.84 to 5.89 | 0.24 | 0.07 | 0.930 | V 87% |
| 160 | 5.89 to 5.93 | 0.26 | 0.03 | 0.929 | V 88% |
| 161 | 5.93 to 6.01 | 0.21 | 0.03 | 0.927 | V 87% |
| 162 | 6.03 to 6.09 | 0.43 | 0.01 | 0.925 | V 89% |
| 163 | 6.07 to 6.16 | 0.54 | 0.03 | 0.924 | V 90% |
| 164 | 6.23 to 6.27 | 0.41 | 0.04 | 0.921 | V 87% |
| 165 | 6.31 to 6.33 | 0.56 | 0.05 | 0.919 | V 89% |
| 166 | 6.50 to 6.52 | 0.68 | 0.02 | 0.914 | V 90% |
| 167 | 6.54 to 6.56 | 0.56 | 0.05 | 0.913 | V 92% |
| 168 | 6.63 to 6.63 | 0.00 | 0.02 | 0.911 | V 95% |
| 169 | 6.89 to 6.91 | 0.23 | 0.05 | 0.904 | V 85% |
| 170 | 6.97 to 7.00 | 0.01 | 0.09 | 0.902 | V 86% |
| 171 | 7.03 to 7.09 | −0.12 | 0.04 | 0.900 | V 85% |
| 172 | 7.20 to 7.22 | 0.05 | 0.01 | 0.896 | V 86% |
| 173 | 7.32 to 7.35 | 0.08 | 0.04 | 0.893 | V 86% |
| 174 | 7.37 to 7.41 | −0.12 | 0.04 | 0.891 | V 86% |
| 175 | 7.51 to 7.56 | 0.34 | 0.11 | 0.887 | V 87% |
| 176 | 7.61 to 7.65 | 0.26 | 0.05 | 0.884 | V 88% |
| 177 | 8.35 to 8.36 | 0.05 | 0.01 | 0.864 | V 81% |
| 178 | 8.85 to 8.86 | −0.54 | 0.00 | 0.848 | V 95% |
| 179 | 9.36 to 9.40 | 0.08 | 0.01 | 0.832 | V 98% |
| 180 | 9.55 to 9.58 | 0.13 | 0.01 | 0.826 | V 98% |

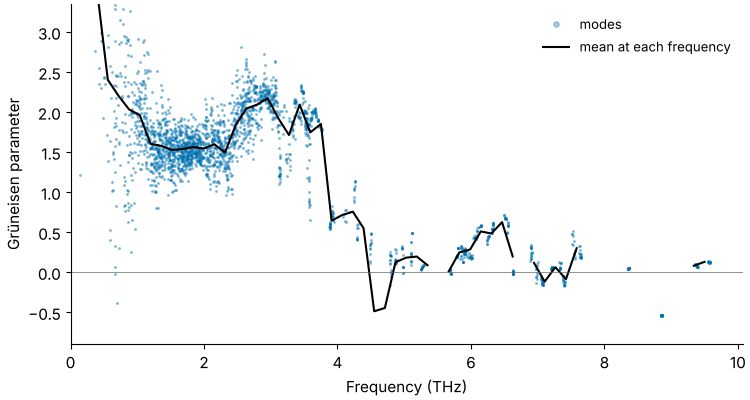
The volume Grüneisen parameters of 2,500 modes of S29 picked at random from the mesh, of which 32 lie outside the plot. A positive one softens as the crystal swells. Modes with a negative one hold 3.1% of the heat capacity at 300 K.

#### Expansion to first order

Warming at a fixed cell builds up a thermal pressure, positive in compression, whose slope with temperature is Σ c·γᵢ/V over the modes, where c is a mode's heat capacity. Letting the cell yield turns that into α = S·Σ c·γ/V. At 300 K, Cv = 2.9203 k per atom and V = 32.494 Å³ per atom, so Cv/V = 1.2408 MPa/K.

| Direction | γ, weighted by heat capacity | Thermal pressure's slope (MPa/K) | α (10⁻⁶/K) |
| --- | --- | --- | --- |
| xx | 1.453 | 1.803 | 18.97 |
| yy | 1.322 | 1.640 | 11.30 |
| zz | 1.691 | 2.098 | 26.90 |
| yz | 0.033 | 0.041 | 3.80 |
| xz | 0.043 | 0.053 | 4.43 |
| xy | −0.128 | −0.159 | −3.09 |

The first three add up to a volume coefficient of 57.2×10⁻⁶/K, and the shears are engineering strains. The tensor's principal values are 10.7, 18.9, 27.6×10⁻⁶/K. Zero-point motion alone swells the static cell by 0.30% in volume. The heat capacity at constant pressure adds T·V·α·C·α, which is 0.0777 k per atom at 300 K.

| T (K) | γ = αBV/Cv | α along a (10⁻⁶/K) | along b | along c | α volume | Volume over the static one (%) | Cp (J/(K mol of atoms)) |
| --- | --- | --- | --- | --- | --- | --- | --- |
| 30 | 1.780 | 10.71 | 5.29 | 11.91 | 26.97 | 0.328 | 9.550 |
| 40 | 1.743 | 13.36 | 7.22 | 15.51 | 35.27 | 0.360 | 12.766 |
| 50 | 1.711 | 15.12 | 8.48 | 18.06 | 41.00 | 0.398 | 15.138 |
| 75 | 1.638 | 17.31 | 9.99 | 21.83 | 48.80 | 0.512 | 18.871 |
| 100 | 1.586 | 18.14 | 10.55 | 23.76 | 52.33 | 0.639 | 20.951 |
| 125 | 1.551 | 18.49 | 10.80 | 24.88 | 54.17 | 0.772 | 22.216 |
| 150 | 1.529 | 18.67 | 10.93 | 25.56 | 55.23 | 0.909 | 23.038 |
| 200 | 1.503 | 18.82 | 11.05 | 26.32 | 56.34 | 1.188 | 24.011 |
| 250 | 1.490 | 18.88 | 11.10 | 26.70 | 56.88 | 1.471 | 24.563 |
| 300 | 1.482 | 18.91 | 11.13 | 26.91 | 57.17 | 1.757 | 24.927 |
| 350 | 1.477 | 18.93 | 11.15 | 27.04 | 57.35 | 2.043 | 25.195 |
| 400 | 1.474 | 18.94 | 11.16 | 27.13 | 57.47 | 2.330 | 25.410 |
| 450 | 1.472 | 18.94 | 11.17 | 27.19 | 57.55 | 2.617 | 25.593 |
| 500 | 1.470 | 18.95 | 11.17 | 27.24 | 57.61 | 2.905 | 25.756 |
| 600 | 1.468 | 18.95 | 11.18 | 27.29 | 57.68 | 3.482 | 26.046 |
| 700 | 1.467 | 18.96 | 11.18 | 27.33 | 57.73 | 4.059 | 26.309 |
| 800 | 1.466 | 18.96 | 11.19 | 27.35 | 57.76 | 4.636 | 26.558 |
| 900 | 1.466 | 18.96 | 11.19 | 27.37 | 57.78 | 5.214 | 26.798 |

Under 30 K the mesh is too coarse for the few modes that count. By 1000 K the strain from warming has passed 1.7% in the mean or 3% in one direction, and a theory of first order gives no value.

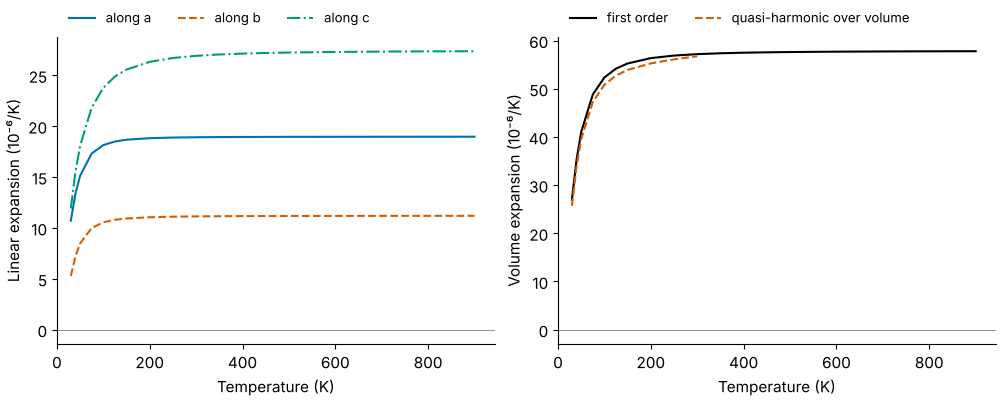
The coefficients of thermal expansion of S29, along the conventional cell's axes to first order (left) and of its volume (right). The first-order curves end before the strain from warming passes 1.7% in the mean or 3% in one direction. The quasi-harmonic curve ends where its least free energy leaves the volumes in the fit, or at 1,000 K.

#### The quasi-harmonic approximation over volume

At each of these volumes the cell's shape and the atoms were relaxed in the static potential, and the phonons were calculated again. Energies are in meV per atom, the static one being measured from the static minimum.

| Change (%) | Volume (Å³/atom) | Static energy | Static pressure (GPa) | Lowest mode (THz) | Mean (THz) | Phonons' free energy at 0 K | 300 K | 600 K | 900 K | In the fit |
| --- | --- | --- | --- | --- | --- | --- | --- | --- | --- | --- |
| 0.0 | 32.494 | 0.00 | 0.000 | 0.41i | 2.859 | 17.74 | −74.64 | −258.01 | −481.55 | yes |
| 1.0 | 32.819 | 0.32 | −0.312 | 0.45i | 2.828 | 17.55 | −75.74 | −260.18 | −484.78 | yes |
| 2.0 | 33.144 | 1.25 | −0.605 | 0.48i | 2.800 | 17.38 | −76.82 | −262.30 | −487.94 | yes |
| 3.5 | 33.631 | 3.72 | −1.010 | 0.54i | 2.758 | 17.11 | −78.47 | −265.54 | −492.76 | no |
| 5.0 | 34.118 | 7.35 | −1.371 | 0.59i | 2.718 | 16.87 | −80.06 | −268.63 | −497.33 | no |
| 7.0 | 34.768 | 13.80 | −1.798 | 0.65i | 2.681 | 16.64 | −81.34 | −270.97 | −500.65 | no |
| 9.5 | 35.581 | 24.09 | −2.243 | 0.71i | 2.628 | 16.32 | −83.51 | −275.05 | −506.57 | no |

The scan's 2 volumes below the static one aren't shown, and the fit uses 2 of them.

Modes that are imaginary or under 0.1 THz are left out of the sums, and take their entropy with them. So the fit uses the longest run of volumes round the static one in which a real lowest mode keeps a third of its frequency, the share that is left out changes by under 0.05%, the cell relaxed, and the results lie on smooth curves.

The static energy is fitted by a third-order Birch–Murnaghan curve, which gives the calculated pressures within 0.01 GPa, and the phonons' free energy by a parabola, which misses it at 300 K by at most 0.006 meV per atom. Their sum F is least at the equilibrium volume. There B = V·∂²F/∂V², α = (∂s/∂V)/B with s the entropy, and Cp = Cv + T·V·B·α².

| T (K) | Volume (Å³/atom) | B (GPa) | α volume (10⁻⁶/K) | The same to first order | Cp (J/(K mol of atoms)) |
| --- | --- | --- | --- | --- | --- |
| 0 | 32.5899 | 32.4 | 0.0 | 0.0 | 0.000 |
| 50 | 32.6214 | 32.2 | 39.5 | 41.0 | 15.189 |
| 75 | 32.6571 | 32.0 | 47.3 | 48.8 | 18.905 |
| 100 | 32.6974 | 31.8 | 50.8 | 52.3 | 20.969 |
| 125 | 32.7400 | 31.6 | 52.7 | 54.2 | 22.221 |
| 150 | 32.7835 | 31.4 | 53.9 | 55.2 | 23.031 |
| 200 | 32.8732 | 31.1 | 55.3 | 56.3 | 23.985 |
| 250 | 32.9649 | 30.7 | 56.1 | 56.9 | 24.522 |
| 300 | 33.0581 | 30.4 | 56.7 | 57.2 | 24.872 |

By 350 K the least free energy has left the volumes in the fit, and no value is given.

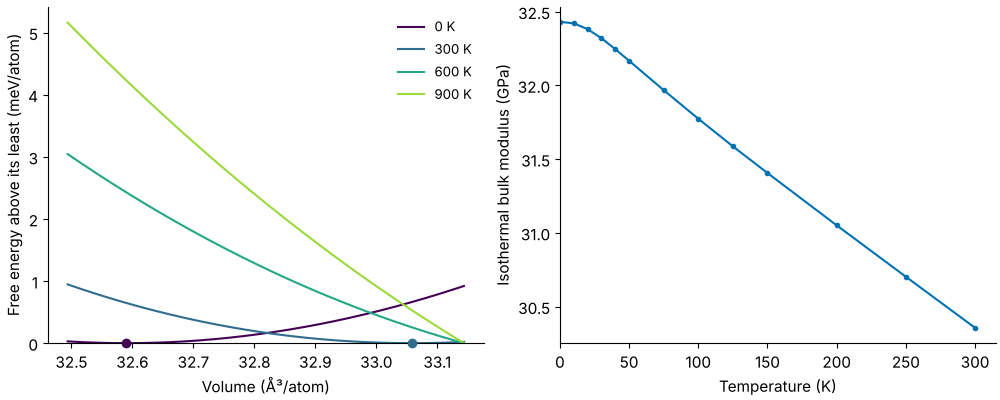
The fitted quasi-harmonic free energy of S29 against volume, each curve measured from its own lowest value, with a dot on each minimum that lies inside the range (left). The bulk modulus is the curvature at the minimum (right). Volumes below the static one aren't shown.

#### Error bars

The first-order calculation was repeated with a supercell of 120 atoms, a mesh of 6×4×4 and strains of ±1.0%. Its lowest mode is 0.53i THz. At 300 K the two runs give the following.

| Run | α along a (10⁻⁶/K) | along b | along c | α volume | γ = αBV/Cv | Static B (GPa) | Cp (J/(K mol of atoms)) | Entropy (J/(K mol of atoms)) |
| --- | --- | --- | --- | --- | --- | --- | --- | --- |
| Main | 18.91 | 11.13 | 26.91 | 57.17 | 1.48 | 32.17 | 24.93 | 49.52 |
| Repeated | 18.67 | 14.47 | 25.95 | 59.58 | 1.54 | 32.18 | 24.99 | 49.67 |

The fit over volume was repeated without an outer volume.

| Fit | B (GPa) | α volume (10⁻⁶/K) |
| --- | --- | --- |
| All volumes | 30.36 | 56.73 |
| Without the smallest | 30.72 | 55.58 |

| Value | Source | Arithmetic | Change |
| --- | --- | --- | --- |
| Volume expansion, first order (10⁻⁶/K) | supercell, mesh and strain | 59.58 − 57.17 | 2.41 |
| Volume expansion, first order (10⁻⁶/K) | the two theories | 56.73 − 57.17 | −0.44 |
| Volume expansion, quasi-harmonic over volume (10⁻⁶/K) | the two theories | 57.17 − 56.73 | 0.44 |
| Volume expansion, quasi-harmonic over volume (10⁻⁶/K) | the fit's range | 55.58 − 56.73 | −1.15 |
| Grüneisen parameter, αBV/Cv | supercell, mesh and strain | 1.54 − 1.48 | 0.06 |
| Grüneisen parameter, αBV/Cv | the two theories | −0.44 × 0.0259, which is BV/Cv in 10⁶ K | −0.01 |
| Cp (J/(K mol of atoms)) | supercell, mesh and strain | 24.99 − 24.93 | 0.06 |
| Cp (J/(K mol of atoms)) | the expansion's bar | 2 × 2.45/57.17 × 0.65, which is Cp − Cv | 0.06 |
| Vibrational entropy (J/(K mol of atoms)) | supercell, mesh and strain | 49.67 − 49.52 | 0.15 |
| Static bulk modulus (GPa) | supercell, mesh and strain | 32.18 − 32.17 | 0.01 |
| Bulk modulus, quasi-harmonic over volume (GPa) | the fit's range | 30.72 − 30.36 | 0.36 |

A value's bar is the root of the sum of the squares of its changes, and at least one in the last place that is printed.

### The polymorph's values

| At 300 K | Value | Error bar | The bar covers |
| --- | --- | --- | --- |
| Volume expansion, first order (10⁻⁶/K) | 57.2 | ±2.4 | supercell, mesh and strain; the two theories |
| Volume expansion, quasi-harmonic over volume (10⁻⁶/K) | 56.7 | ±1.2 | the two theories; the fit's range |
| Grüneisen parameter, αBV/Cv | 1.48 | ±0.06 | supercell, mesh and strain; the two theories |
| Cp (J/(K mol of atoms)) | 24.93 | ±0.08 | supercell, mesh and strain; the expansion's bar |
| Vibrational entropy (J/(K mol of atoms)) | 49.52 | ±0.15 | supercell, mesh and strain |
| Static bulk modulus (GPa) | 32.2 | ±0.1 | supercell, mesh and strain |
| Bulk modulus, quasi-harmonic over volume (GPa) | 30.4 | ±0.4 | the fit's range |
| Cp (J/(g K)) | 0.163 | ±0.001 | supercell, mesh and strain; the expansion's bar |
| Debye temperature of the hot limit, from the mean square frequency (K) | 214 | not calculated | nothing |

The linear expansion of S29 at 300 K, to first order and in 10⁻⁶/K, is:

| Run | Along a | Along b | Along c | Least principal value | Middle | Greatest |
| --- | --- | --- | --- | --- | --- | --- |
| Main | 18.9 | 11.1 | 26.9 | 10.7 | 18.9 | 27.6 |
| Repeated with other settings | 18.7 | 14.5 | 25.9 | 14.4 | 18.8 | 26.4 |

As a test, six supercells were drawn from the harmonic phonons' own distribution of displacements, with zero-point motion. This is the rms force that the harmonic constants miss in them, as a share of the whole, at the first of 100, 300 and 600 K where it passes 40%. A large share need not shift an element's mean frequency much.

| T (K) | All atoms of S29 | V | Sr | Po |
| --- | --- | --- | --- | --- |
| 300 | 34% | 42% | 30% | 29% |
| 600 | 44% | 50% | 44% | 39% |

No bar covers anharmonicity beyond the quasi-harmonic level or the functional's error. For these phonons DFT's structure of S29 was relaxed afresh in PET-MAD, which changed it by −0.5% in volume and up to 0.40 Å in an atom's place. The phonons are those of the result, which can differ from the search's structure too. With the force constants interpolated between the supercell's own wave vectors, S29 has imaginary modes down to 0.41i THz, which are left out of any sum that meets them. At q = (0, 1/2, 1/2) in the conventional cell's reciprocal axes, interpolation gives 0.41i THz, and a supercell that holds that wave vector gives 0.52 THz. So that mode is an artefact of the interpolation. False softness tends to overstate the atoms' thermal motion, and makes other values that hang on the lowest modes less sure. The potential has no spins, so magnetic order, its heat capacity and its coupling to the lattice are left out. In S29 44% of the rms force at 600 K isn't harmonic, so its values at that temperature and above are rough. For V in S29 42% of the rms force isn't harmonic at 300 K, so that element's motion is rough from there. No separate long-range electric term is added to the phonons, so the splitting of longitudinal from transverse optical modes is missing at Γ and rough near it. Values above room temperature assume that the phase survives. The electrons' heat capacity is left out.

## Thermal conductivity of the lattice of polymorph S29

The potential here is PET-MAD (pet-mad-s v1.6.0), an open one that learned r²SCAN and covers these elements. It has no spin–orbit coupling, and no bar covers that. Po is given a mass of 208.98, and the heat and damage of radioactive decay are left out.

Phonons carry heat in two ways. Each mode travels as a particle until it is scattered, which gives κ = Σ c·v·v·τ/V from its heat capacity c, group velocity v and lifetime τ. Where branches lie closer together than their widths, heat also passes between them like a wave. That second part, the coherence, comes from the terms of the Green–Kubo formula that join two different branches at one wave vector, each weighted by a Lorentzian of their difference in frequency with the sum of their widths. It is negligible in simple crystals, but its share grows with temperature, and it can dominate in large or soft cells. Both need the modes' widths, and so the cubic part of the energy.

### Polymorph S29

The structure (60 atoms in the primitive cell) is at rest in the potential, and its harmonic constants come from a supercell of 240 atoms.

#### How anharmonic it is

Six supercells were drawn at each temperature from the harmonic phonons' own distribution of displacements, with zero-point motion and without modes under 0.3 THz. The measure is the rms of the force that the harmonic constants miss, over the rms of the whole force. Perturbation theory is taken here to be rough where that passes 0.4.

| T (K) | All atoms | V | Sr | Po |
| --- | --- | --- | --- | --- |
| 100 | 0.215 | 0.252 | 0.181 | 0.189 |
| 300 | 0.343 | 0.423 | 0.296 | 0.286 |
| 600 | 0.437 | 0.501 | 0.441 | 0.394 |

#### Third-order force constants

Each atom of the primitive cell was moved by ±0.03 Å along each axis, together with each atom within 6.86 Å of it, in a supercell of 120 atoms. That took 93,600 supercells. From the force F on a third atom, Φ = −[F(+,+) − F(+,−) − F(−,+) + F(−,−)]/(4h²), where h is the step. The constants were kept for the 57,060 ordered sets of three atoms, the first in the primitive cell, that all lie within that range of one another. They should not depend on the order of the three, and averaging over the orders changed them by 0.74%. They should also sum to zero over any one atom, since moving the whole crystal costs nothing. The cut-off breaks that rule slightly, and restoring it changed them by 2.95%.

#### Widths

A mode decays into two others, or merges with one, at a rate given by the golden rule, and its width is that rate over 2π. The sum runs over a mesh of 72 wave vectors, of which 38 are distinct, with tetrahedra for the conservation of energy. Natural isotopes add a width that doesn't depend on temperature. Widths here are full widths in THz, and a lifetime is τ = 1/(2π × width). These are the optical modes at Γ. The rule fails for a mode that is wider than its frequency, and overstates the isotopes' width in a flat branch. No separate long-range electric term is added to the phonons, so the splitting of longitudinal from transverse optical modes is missing at Γ and rough near it.

| Mode | THz | Width at 100 K | 300 K | 600 K | From isotopes | Lifetime at 300 K (ps) |
| --- | --- | --- | --- | --- | --- | --- |
| 4 | 0.67 | 0.0187 | 0.0587 | 0.1179 | 0.0000 | 2.71 |
| 5 | 0.68 | 0.0228 | 0.0713 | 0.1431 | 0.0000 | 2.23 |
| 6 | 0.74 | 0.0174 | 0.0550 | 0.1106 | 0.0000 | 2.89 |
| 7 | 0.77 | 0.0162 | 0.0505 | 0.1015 | 0.0000 | 3.15 |
| 8 | 0.83 | 0.0267 | 0.0855 | 0.1722 | 0.0000 | 1.86 |
| 9 | 0.85 | 0.0299 | 0.0937 | 0.1882 | 0.0000 | 1.70 |
| 10 | 0.91 | 0.0173 | 0.0546 | 0.1099 | 0.0000 | 2.91 |
| 11 | 0.92 | 0.0278 | 0.0861 | 0.1728 | 0.0000 | 1.85 |
| 12 | 0.98 | 0.0376 | 0.1200 | 0.2417 | 0.0000 | 1.33 |
| 13 | 1.00 | 0.0199 | 0.0634 | 0.1276 | 0.0000 | 2.51 |
| 14 | 1.03 | 0.0317 | 0.0997 | 0.2003 | 0.0000 | 1.60 |
| 15 | 1.08 | 0.0306 | 0.0962 | 0.1933 | 0.0000 | 1.65 |
| 16 | 1.10 | 0.0340 | 0.1087 | 0.2189 | 0.0000 | 1.46 |
| 17 | 1.12 | 0.0217 | 0.0685 | 0.1377 | 0.0000 | 2.32 |
| 18 | 1.14 | 0.0299 | 0.0935 | 0.1878 | 0.0000 | 1.70 |
| 19 | 1.17 | 0.0434 | 0.1359 | 0.2731 | 0.0000 | 1.17 |
| 20 | 1.21 | 0.0341 | 0.1083 | 0.2180 | 0.0000 | 1.47 |
| 21 | 1.22 | 0.0243 | 0.0768 | 0.1545 | 0.0000 | 2.07 |
| 22 | 1.23 | 0.0350 | 0.1114 | 0.2243 | 0.0000 | 1.43 |
| 23 | 1.25 | 0.0271 | 0.0848 | 0.1704 | 0.0000 | 1.88 |
| 24 | 1.26 | 0.0323 | 0.1029 | 0.2071 | 0.0000 | 1.55 |
| 25 | 1.27 | 0.0155 | 0.0489 | 0.0983 | 0.0000 | 3.26 |
| 26 | 1.28 | 0.0359 | 0.1107 | 0.2221 | 0.0000 | 1.44 |
| 27 | 1.31 | 0.0326 | 0.1023 | 0.2057 | 0.0000 | 1.56 |
| 28 | 1.32 | 0.0189 | 0.0591 | 0.1187 | 0.0000 | 2.69 |
| 29 | 1.32 | 0.0274 | 0.0851 | 0.1707 | 0.0000 | 1.87 |
| 30 | 1.34 | 0.0342 | 0.1065 | 0.2137 | 0.0000 | 1.49 |
| 31 | 1.35 | 0.0327 | 0.1033 | 0.2077 | 0.0000 | 1.54 |
| 32 | 1.36 | 0.0328 | 0.1023 | 0.2055 | 0.0000 | 1.56 |
| 33 | 1.40 | 0.0292 | 0.0915 | 0.1837 | 0.0000 | 1.74 |
| 34 | 1.42 | 0.0166 | 0.0520 | 0.1044 | 0.0000 | 3.06 |
| 35 | 1.43 | 0.0271 | 0.0850 | 0.1707 | 0.0000 | 1.87 |
| 36 | 1.43 | 0.0235 | 0.0741 | 0.1489 | 0.0000 | 2.15 |
| 37 | 1.45 | 0.0286 | 0.0904 | 0.1817 | 0.0000 | 1.76 |
| 38 | 1.45 | 0.0271 | 0.0838 | 0.1682 | 0.0000 | 1.90 |
| 39 | 1.47 | 0.0294 | 0.0911 | 0.1829 | 0.0000 | 1.75 |
| 40 | 1.48 | 0.0253 | 0.0783 | 0.1570 | 0.0000 | 2.03 |
| 41 | 1.49 | 0.0257 | 0.0797 | 0.1599 | 0.0000 | 2.00 |
| 42 | 1.50 | 0.0237 | 0.0743 | 0.1493 | 0.0000 | 2.14 |
| 43 | 1.51 | 0.0255 | 0.0803 | 0.1614 | 0.0000 | 1.98 |
| 44 | 1.53 | 0.0243 | 0.0766 | 0.1539 | 0.0000 | 2.08 |
| 45 | 1.53 | 0.0216 | 0.0683 | 0.1373 | 0.0000 | 2.33 |
| 46 | 1.54 | 0.0260 | 0.0812 | 0.1632 | 0.0000 | 1.96 |
| 47 | 1.54 | 0.0214 | 0.0670 | 0.1345 | 0.0000 | 2.38 |
| 48 | 1.56 | 0.0192 | 0.0603 | 0.1211 | 0.0000 | 2.64 |
| 49 | 1.57 | 0.0195 | 0.0608 | 0.1220 | 0.0000 | 2.62 |
| 50 | 1.59 | 0.0253 | 0.0806 | 0.1623 | 0.0000 | 1.97 |
| 51 | 1.59 | 0.0301 | 0.0935 | 0.1878 | 0.0000 | 1.70 |
| 52 | 1.62 | 0.0276 | 0.0855 | 0.1717 | 0.0000 | 1.86 |
| 53 | 1.65 | 0.0221 | 0.0698 | 0.1403 | 0.0000 | 2.28 |
| 54 | 1.66 | 0.0268 | 0.0843 | 0.1695 | 0.0000 | 1.89 |
| 55 | 1.67 | 0.0298 | 0.0925 | 0.1857 | 0.0000 | 1.72 |
| 56 | 1.68 | 0.0271 | 0.0843 | 0.1692 | 0.0000 | 1.89 |
| 57 | 1.68 | 0.0259 | 0.0805 | 0.1615 | 0.0000 | 1.98 |
| 58 | 1.69 | 0.0226 | 0.0703 | 0.1411 | 0.0000 | 2.26 |
| 59 | 1.71 | 0.0223 | 0.0692 | 0.1388 | 0.0000 | 2.30 |
| 60 | 1.72 | 0.0238 | 0.0738 | 0.1481 | 0.0000 | 2.16 |
| 61 | 1.72 | 0.0225 | 0.0706 | 0.1419 | 0.0000 | 2.25 |
| 62 | 1.73 | 0.0331 | 0.1020 | 0.2046 | 0.0000 | 1.56 |
| 63 | 1.76 | 0.0287 | 0.0899 | 0.1807 | 0.0000 | 1.77 |
| 64 | 1.77 | 0.0297 | 0.0933 | 0.1876 | 0.0000 | 1.71 |
| 65 | 1.78 | 0.0298 | 0.0928 | 0.1863 | 0.0000 | 1.71 |
| 66 | 1.78 | 0.0234 | 0.0728 | 0.1462 | 0.0000 | 2.19 |
| 67 | 1.80 | 0.0250 | 0.0774 | 0.1554 | 0.0000 | 2.05 |
| 68 | 1.81 | 0.0288 | 0.0896 | 0.1799 | 0.0000 | 1.78 |
| 69 | 1.84 | 0.0341 | 0.1052 | 0.2110 | 0.0000 | 1.51 |
| 70 | 1.86 | 0.0261 | 0.0803 | 0.1611 | 0.0000 | 1.98 |
| 71 | 1.87 | 0.0252 | 0.0783 | 0.1571 | 0.0000 | 2.03 |
| 72 | 1.89 | 0.0234 | 0.0723 | 0.1450 | 0.0000 | 2.20 |
| 73 | 1.89 | 0.0305 | 0.0934 | 0.1873 | 0.0000 | 1.70 |
| 74 | 1.90 | 0.0313 | 0.0966 | 0.1939 | 0.0000 | 1.65 |
| 75 | 1.91 | 0.0356 | 0.1102 | 0.2212 | 0.0000 | 1.44 |
| 76 | 1.94 | 0.0244 | 0.0774 | 0.1557 | 0.0000 | 2.06 |
| 77 | 1.95 | 0.0384 | 0.1188 | 0.2385 | 0.0000 | 1.34 |
| 78 | 1.97 | 0.0271 | 0.0833 | 0.1672 | 0.0000 | 1.91 |
| 79 | 1.98 | 0.0387 | 0.1195 | 0.2398 | 0.0000 | 1.33 |
| 80 | 2.01 | 0.0298 | 0.0935 | 0.1879 | 0.0000 | 1.70 |
| 81 | 2.02 | 0.0302 | 0.0938 | 0.1885 | 0.0000 | 1.70 |
| 82 | 2.03 | 0.0325 | 0.1008 | 0.2024 | 0.0000 | 1.58 |
| 83 | 2.04 | 0.0316 | 0.0979 | 0.1965 | 0.0000 | 1.63 |
| 84 | 2.06 | 0.0406 | 0.1233 | 0.2471 | 0.0000 | 1.29 |
| 85 | 2.09 | 0.0287 | 0.0878 | 0.1762 | 0.0000 | 1.81 |
| 86 | 2.10 | 0.0439 | 0.1337 | 0.2679 | 0.0001 | 1.19 |
| 87 | 2.11 | 0.0385 | 0.1191 | 0.2389 | 0.0001 | 1.34 |
| 88 | 2.17 | 0.0302 | 0.0938 | 0.1885 | 0.0000 | 1.70 |
| 89 | 2.21 | 0.0382 | 0.1177 | 0.2360 | 0.0000 | 1.35 |
| 90 | 2.23 | 0.0675 | 0.2170 | 0.4382 | 0.0001 | 0.733 |
| 91 | 2.24 | 0.0339 | 0.1061 | 0.2134 | 0.0001 | 1.50 |
| 92 | 2.24 | 0.0374 | 0.1183 | 0.2381 | 0.0001 | 1.34 |
| 93 | 2.26 | 0.0261 | 0.0802 | 0.1609 | 0.0001 | 1.98 |
| 94 | 2.30 | 0.0497 | 0.1507 | 0.3018 | 0.0002 | 1.05 |
| 95 | 2.32 | 0.0369 | 0.1139 | 0.2286 | 0.0000 | 1.40 |
| 96 | 2.35 | 0.0407 | 0.1283 | 0.2582 | 0.0001 | 1.24 |
| 97 | 2.36 | 0.0390 | 0.1231 | 0.2478 | 0.0000 | 1.29 |
| 98 | 2.37 | 0.0403 | 0.1225 | 0.2455 | 0.0002 | 1.30 |
| 99 | 2.42 | 0.0467 | 0.1496 | 0.3016 | 0.0000 | 1.06 |
| 100 | 2.45 | 0.0447 | 0.1377 | 0.2762 | 0.0004 | 1.15 |
| 101 | 2.49 | 0.0709 | 0.2215 | 0.4452 | 0.0002 | 0.718 |
| 102 | 2.51 | 0.0499 | 0.1511 | 0.3024 | 0.0004 | 1.05 |
| 103 | 2.51 | 0.0502 | 0.1511 | 0.3023 | 0.0005 | 1.05 |
| 104 | 2.54 | 0.0453 | 0.1367 | 0.2736 | 0.0009 | 1.16 |
| 105 | 2.55 | 0.0407 | 0.1236 | 0.2476 | 0.0003 | 1.28 |
| 106 | 2.56 | 0.0449 | 0.1370 | 0.2745 | 0.0006 | 1.16 |
| 107 | 2.61 | 0.0466 | 0.1413 | 0.2830 | 0.0005 | 1.12 |
| 108 | 2.62 | 0.0507 | 0.1587 | 0.3191 | 0.0006 | 0.999 |
| 109 | 2.64 | 0.0479 | 0.1448 | 0.2899 | 0.0007 | 1.09 |
| 110 | 2.66 | 0.0513 | 0.1547 | 0.3097 | 0.0004 | 1.03 |
| 111 | 2.67 | 0.0349 | 0.1079 | 0.2168 | 0.0001 | 1.47 |
| 112 | 2.68 | 0.0451 | 0.1350 | 0.2700 | 0.0003 | 1.18 |
| 113 | 2.71 | 0.0570 | 0.1688 | 0.3372 | 0.0005 | 0.940 |
| 114 | 2.75 | 0.0558 | 0.1660 | 0.3318 | 0.0008 | 0.954 |
| 115 | 2.78 | 0.0472 | 0.1404 | 0.2806 | 0.0005 | 1.13 |
| 116 | 2.85 | 0.0471 | 0.1406 | 0.2811 | 0.0009 | 1.12 |
| 117 | 2.85 | 0.0544 | 0.1636 | 0.3275 | 0.0018 | 0.962 |
| 118 | 2.87 | 0.0492 | 0.1521 | 0.3058 | 0.0009 | 1.04 |
| 119 | 2.89 | 0.0579 | 0.1706 | 0.3407 | 0.0004 | 0.930 |
| 120 | 2.90 | 0.0583 | 0.1730 | 0.3457 | 0.0005 | 0.917 |
| 121 | 2.96 | 0.0563 | 0.1670 | 0.3337 | 0.0019 | 0.942 |
| 122 | 2.97 | 0.0559 | 0.1648 | 0.3292 | 0.0024 | 0.952 |
| 123 | 3.01 | 0.0518 | 0.1555 | 0.3112 | 0.0008 | 1.02 |
| 124 | 3.03 | 0.0485 | 0.1434 | 0.2865 | 0.0010 | 1.10 |
| 125 | 3.04 | 0.0613 | 0.1802 | 0.3599 | 0.0002 | 0.882 |
| 126 | 3.09 | 0.0535 | 0.1576 | 0.3148 | 0.0007 | 1.01 |
| 127 | 3.13 | 0.0498 | 0.1466 | 0.2927 | 0.0003 | 1.08 |
| 128 | 3.13 | 0.0678 | 0.2022 | 0.4043 | 0.0000 | 0.787 |
| 129 | 3.20 | 0.0463 | 0.1349 | 0.2690 | 0.0000 | 1.18 |
| 130 | 3.24 | 0.0426 | 0.1235 | 0.2461 | 0.0000 | 1.29 |
| 131 | 3.27 | 0.0539 | 0.1634 | 0.3273 | 0.0006 | 0.970 |
| 132 | 3.35 | 0.0715 | 0.2145 | 0.4290 | 0.0032 | 0.731 |
| 133 | 3.37 | 0.0627 | 0.1868 | 0.3734 | 0.0030 | 0.839 |
| 134 | 3.45 | 0.0589 | 0.1758 | 0.3517 | 0.0057 | 0.877 |
| 135 | 3.48 | 0.0548 | 0.1622 | 0.3241 | 0.0059 | 0.947 |
| 136 | 3.50 | 0.0548 | 0.1652 | 0.3310 | 0.0000 | 0.963 |
| 137 | 3.51 | 0.0433 | 0.1270 | 0.2536 | 0.0079 | 1.18 |
| 138 | 3.54 | 0.0497 | 0.1466 | 0.2928 | 0.0058 | 1.04 |
| 139 | 3.56 | 0.0627 | 0.1875 | 0.3750 | 0.0011 | 0.844 |
| 140 | 3.57 | 0.0516 | 0.1551 | 0.3105 | 0.0003 | 1.02 |
| 141 | 3.61 | 0.0465 | 0.1375 | 0.2748 | 0.0018 | 1.14 |
| 142 | 3.66 | 0.0549 | 0.1600 | 0.3192 | 0.0002 | 0.993 |
| 143 | 3.68 | 0.0427 | 0.1243 | 0.2479 | 0.0003 | 1.28 |
| 144 | 3.78 | 0.0509 | 0.1478 | 0.2948 | 0.0000 | 1.08 |
| 145 | 3.89 | 0.1143 | 0.3395 | 0.6786 | 0.0042 | 0.463 |
| 146 | 3.92 | 0.2109 | 0.6547 | 1.3147 | 0.0007 | 0.243 |
| 147 | 4.17 | 0.1459 | 0.4452 | 0.8926 | 0.0000 | 0.358 |
| 148 | 4.25 | 0.1159 | 0.3498 | 0.7005 | 0.0006 | 0.454 |
| 149 | 4.29 | 0.1214 | 0.3691 | 0.7397 | 0.0003 | 0.431 |
| 150 | 4.49 | 0.1006 | 0.3145 | 0.6322 | 0.0000 | 0.506 |
| 151 | 4.64 | 0.1781 | 0.5333 | 1.0672 | 0.0000 | 0.298 |
| 152 | 4.79 | 0.1220 | 0.3914 | 0.7892 | 0.0001 | 0.407 |
| 153 | 4.88 | 0.1408 | 0.4364 | 0.8769 | 0.0003 | 0.364 |
| 154 | 4.98 | 0.2163 | 0.6599 | 1.3232 | 0.0010 | 0.241 |
| 155 | 5.12 | 0.2488 | 0.7436 | 1.4879 | 0.0001 | 0.214 |
| 156 | 5.25 | 0.1596 | 0.4945 | 0.9932 | 0.0002 | 0.322 |
| 157 | 5.69 | 0.1862 | 0.5491 | 1.0970 | 0.0009 | 0.289 |
| 158 | 5.78 | 0.1014 | 0.2948 | 0.5882 | 0.0000 | 0.540 |
| 159 | 5.86 | 0.1121 | 0.3315 | 0.6629 | 0.0003 | 0.480 |
| 160 | 5.90 | 0.1169 | 0.3396 | 0.6774 | 0.0004 | 0.468 |
| 161 | 6.01 | 0.1001 | 0.2948 | 0.5890 | 0.0003 | 0.539 |
| 162 | 6.09 | 0.1444 | 0.4104 | 0.8167 | 0.0001 | 0.388 |
| 163 | 6.16 | 0.1242 | 0.3504 | 0.6966 | 0.0000 | 0.454 |
| 164 | 6.23 | 0.1114 | 0.3121 | 0.6200 | 0.0003 | 0.509 |
| 165 | 6.32 | 0.1129 | 0.3209 | 0.6386 | 0.0005 | 0.495 |
| 166 | 6.52 | 0.1112 | 0.3263 | 0.6524 | 0.0000 | 0.488 |
| 167 | 6.56 | 0.1226 | 0.3442 | 0.6840 | 0.0000 | 0.462 |
| 168 | 6.63 | 0.0400 | 0.1269 | 0.2558 | 0.0101 | 1.16 |
| 169 | 6.90 | 0.1229 | 0.3378 | 0.6698 | 0.0006 | 0.470 |
| 170 | 6.97 | 0.1109 | 0.3075 | 0.6106 | 0.0000 | 0.517 |
| 171 | 7.07 | 0.1321 | 0.3642 | 0.7226 | 0.0002 | 0.437 |
| 172 | 7.22 | 0.1753 | 0.4638 | 0.9153 | 0.0012 | 0.342 |
| 173 | 7.32 | 0.1060 | 0.2853 | 0.5642 | 0.0000 | 0.558 |
| 174 | 7.37 | 0.1485 | 0.3908 | 0.7707 | 0.0000 | 0.407 |
| 175 | 7.56 | 0.1068 | 0.2869 | 0.5671 | 0.0000 | 0.555 |
| 176 | 7.63 | 0.1458 | 0.3915 | 0.7742 | 0.0004 | 0.406 |
| 177 | 8.36 | 0.0529 | 0.1377 | 0.2709 | 0.0035 | 1.13 |
| 178 | 8.86 | 0.0862 | 0.2141 | 0.4189 | 0.0046 | 0.728 |
| 179 | 9.39 | 0.1124 | 0.2686 | 0.5230 | 0.0014 | 0.589 |
| 180 | 9.58 | 0.0679 | 0.1626 | 0.3165 | 0.0000 | 0.979 |

Over the whole mesh at 300 K, with the branches numbered by frequency and the means weighted by heat capacity:

| Branch | Mean THz | Heat capacity (kJ/(m³ K)) | Mean speed (km/s) | Mean width (THz) | Particle conductivity (mW/(m K)) |
| --- | --- | --- | --- | --- | --- |
| 1 | 0.38 | 4.0 | 2.676 | 0.0620 | 36.9 |
| 2 | 0.47 | 7.0 | 0.841 | 0.0543 | 19.2 |
| 3 | 0.54 | 7.0 | 0.873 | 0.0589 | 10.2 |
| 4 | 0.62 | 7.1 | 0.666 | 0.0685 | 3.9 |
| 5 | 0.67 | 7.1 | 0.606 | 0.0640 | 6.7 |
| 6 | 0.73 | 7.1 | 0.507 | 0.0792 | 2.6 |
| 7 | 0.77 | 7.1 | 0.504 | 0.0744 | 1.9 |
| 8 | 0.82 | 7.1 | 0.390 | 0.0767 | 1.2 |
| 9 | 0.86 | 7.1 | 0.393 | 0.0843 | 1.1 |
| 10 | 0.89 | 7.1 | 0.455 | 0.0865 | 1.4 |
| 11 | 0.93 | 7.1 | 0.322 | 0.0828 | 0.8 |
| 12 | 0.95 | 7.1 | 0.514 | 0.0842 | 1.8 |
| 13 | 0.99 | 7.1 | 0.331 | 0.0866 | 0.8 |
| 14 | 1.01 | 7.1 | 0.265 | 0.0821 | 0.5 |
| 15 | 1.04 | 7.1 | 0.283 | 0.0863 | 0.5 |
| 16 | 1.06 | 7.1 | 0.334 | 0.0835 | 0.7 |
| 17 | 1.08 | 7.1 | 0.253 | 0.0849 | 0.4 |
| 18 | 1.11 | 7.1 | 0.294 | 0.0866 | 0.5 |
| 19 | 1.13 | 7.1 | 0.253 | 0.0887 | 0.4 |
| 20 | 1.15 | 7.1 | 0.195 | 0.0837 | 0.2 |
| 21 | 1.17 | 7.1 | 0.197 | 0.0859 | 0.2 |
| 22 | 1.19 | 7.1 | 0.220 | 0.0859 | 0.3 |
| 23 | 1.21 | 7.1 | 0.188 | 0.0876 | 0.2 |
| 24 | 1.23 | 7.1 | 0.207 | 0.0865 | 0.3 |
| 25 | 1.24 | 7.1 | 0.163 | 0.0835 | 0.2 |
| 26 | 1.26 | 7.1 | 0.200 | 0.0797 | 0.3 |
| 27 | 1.28 | 7.1 | 0.182 | 0.0797 | 0.2 |
| 28 | 1.29 | 7.1 | 0.169 | 0.0801 | 0.2 |
| 29 | 1.31 | 7.1 | 0.180 | 0.0806 | 0.2 |
| 30 | 1.33 | 7.1 | 0.178 | 0.0816 | 0.2 |
| 31 | 1.34 | 7.1 | 0.151 | 0.0829 | 0.1 |
| 32 | 1.36 | 7.1 | 0.176 | 0.0795 | 0.2 |
| 33 | 1.38 | 7.1 | 0.167 | 0.0801 | 0.2 |
| 34 | 1.39 | 7.1 | 0.201 | 0.0778 | 0.3 |
| 35 | 1.41 | 7.1 | 0.193 | 0.0817 | 0.2 |
| 36 | 1.42 | 7.1 | 0.177 | 0.0772 | 0.2 |
| 37 | 1.44 | 7.1 | 0.135 | 0.0793 | 0.1 |
| 38 | 1.45 | 7.0 | 0.168 | 0.0770 | 0.2 |
| 39 | 1.46 | 7.0 | 0.185 | 0.0753 | 0.2 |
| 40 | 1.48 | 7.0 | 0.207 | 0.0726 | 0.3 |
| 41 | 1.50 | 7.0 | 0.197 | 0.0697 | 0.3 |
| 42 | 1.51 | 7.0 | 0.228 | 0.0723 | 0.4 |
| 43 | 1.52 | 7.0 | 0.183 | 0.0705 | 0.2 |
| 44 | 1.54 | 7.0 | 0.217 | 0.0749 | 0.4 |
| 45 | 1.55 | 7.0 | 0.162 | 0.0757 | 0.2 |
| 46 | 1.57 | 7.0 | 0.193 | 0.0775 | 0.3 |
| 47 | 1.58 | 7.0 | 0.173 | 0.0751 | 0.2 |
| 48 | 1.59 | 7.0 | 0.156 | 0.0766 | 0.2 |
| 49 | 1.61 | 7.0 | 0.165 | 0.0759 | 0.2 |
| 50 | 1.62 | 7.0 | 0.170 | 0.0767 | 0.3 |
| 51 | 1.63 | 7.0 | 0.161 | 0.0792 | 0.2 |
| 52 | 1.65 | 7.0 | 0.207 | 0.0779 | 0.3 |
| 53 | 1.66 | 7.0 | 0.163 | 0.0800 | 0.2 |
| 54 | 1.67 | 7.0 | 0.165 | 0.0820 | 0.2 |
| 55 | 1.68 | 7.0 | 0.165 | 0.0781 | 0.2 |
| 56 | 1.70 | 7.0 | 0.140 | 0.0791 | 0.1 |
| 57 | 1.71 | 7.0 | 0.164 | 0.0802 | 0.2 |
| 58 | 1.72 | 7.0 | 0.158 | 0.0824 | 0.1 |
| 59 | 1.73 | 7.0 | 0.147 | 0.0828 | 0.1 |
| 60 | 1.74 | 7.0 | 0.150 | 0.0817 | 0.1 |
| 61 | 1.76 | 7.0 | 0.155 | 0.0818 | 0.2 |
| 62 | 1.77 | 7.0 | 0.135 | 0.0817 | 0.1 |
| 63 | 1.78 | 7.0 | 0.148 | 0.0836 | 0.1 |
| 64 | 1.80 | 7.0 | 0.190 | 0.0828 | 0.3 |
| 65 | 1.81 | 7.0 | 0.137 | 0.0853 | 0.1 |
| 66 | 1.82 | 7.0 | 0.131 | 0.0858 | 0.1 |
| 67 | 1.83 | 7.0 | 0.165 | 0.0842 | 0.2 |
| 68 | 1.85 | 7.0 | 0.148 | 0.0850 | 0.2 |
| 69 | 1.86 | 7.0 | 0.198 | 0.0883 | 0.3 |
| 70 | 1.88 | 7.0 | 0.152 | 0.0861 | 0.1 |
| 71 | 1.90 | 7.0 | 0.145 | 0.0858 | 0.1 |
| 72 | 1.91 | 7.0 | 0.176 | 0.0883 | 0.2 |
| 73 | 1.93 | 7.0 | 0.231 | 0.0934 | 0.3 |
| 74 | 1.94 | 7.0 | 0.197 | 0.0950 | 0.2 |
| 75 | 1.96 | 7.0 | 0.206 | 0.0988 | 0.3 |
| 76 | 1.97 | 7.0 | 0.190 | 0.0938 | 0.2 |
| 77 | 1.99 | 7.0 | 0.263 | 0.0980 | 0.4 |
| 78 | 2.01 | 7.0 | 0.254 | 0.0992 | 0.3 |
| 79 | 2.02 | 7.0 | 0.224 | 0.1055 | 0.3 |
| 80 | 2.04 | 7.0 | 0.279 | 0.1019 | 0.4 |
| 81 | 2.06 | 7.0 | 0.276 | 0.0947 | 0.5 |
| 82 | 2.08 | 7.0 | 0.257 | 0.0987 | 0.4 |
| 83 | 2.09 | 7.0 | 0.222 | 0.1068 | 0.3 |
| 84 | 2.11 | 7.0 | 0.219 | 0.1127 | 0.2 |
| 85 | 2.13 | 7.0 | 0.216 | 0.1077 | 0.2 |
| 86 | 2.15 | 7.0 | 0.222 | 0.1125 | 0.3 |
| 87 | 2.18 | 7.0 | 0.222 | 0.1160 | 0.2 |
| 88 | 2.20 | 7.0 | 0.214 | 0.1181 | 0.2 |
| 89 | 2.22 | 7.0 | 0.171 | 0.1288 | 0.1 |
| 90 | 2.24 | 7.0 | 0.231 | 0.1371 | 0.2 |
| 91 | 2.26 | 7.0 | 0.194 | 0.1314 | 0.2 |
| 92 | 2.28 | 7.0 | 0.229 | 0.1322 | 0.2 |
| 93 | 2.30 | 7.0 | 0.230 | 0.1265 | 0.3 |
| 94 | 2.32 | 7.0 | 0.184 | 0.1388 | 0.1 |
| 95 | 2.34 | 7.0 | 0.196 | 0.1403 | 0.1 |
| 96 | 2.36 | 7.0 | 0.148 | 0.1488 | 0.1 |
| 97 | 2.38 | 7.0 | 0.174 | 0.1357 | 0.1 |
| 98 | 2.41 | 7.0 | 0.231 | 0.1397 | 0.2 |
| 99 | 2.43 | 7.0 | 0.226 | 0.1465 | 0.3 |
| 100 | 2.45 | 7.0 | 0.162 | 0.1429 | 0.1 |
| 101 | 2.48 | 7.0 | 0.134 | 0.1541 | 0.1 |
| 102 | 2.49 | 7.0 | 0.140 | 0.1444 | 0.1 |
| 103 | 2.52 | 7.0 | 0.148 | 0.1456 | 0.1 |
| 104 | 2.54 | 7.0 | 0.126 | 0.1635 | 0.1 |
| 105 | 2.56 | 7.0 | 0.114 | 0.1454 | 0.0 |
| 106 | 2.58 | 7.0 | 0.096 | 0.1439 | 0.0 |
| 107 | 2.60 | 7.0 | 0.101 | 0.1381 | 0.0 |
| 108 | 2.62 | 7.0 | 0.091 | 0.1439 | 0.0 |
| 109 | 2.64 | 7.0 | 0.147 | 0.1485 | 0.1 |
| 110 | 2.66 | 7.0 | 0.102 | 0.1458 | 0.0 |
| 111 | 2.68 | 7.0 | 0.139 | 0.1386 | 0.1 |
| 112 | 2.70 | 7.0 | 0.134 | 0.1432 | 0.1 |
| 113 | 2.73 | 7.0 | 0.135 | 0.1476 | 0.1 |
| 114 | 2.75 | 7.0 | 0.145 | 0.1623 | 0.1 |
| 115 | 2.78 | 7.0 | 0.165 | 0.1605 | 0.1 |
| 116 | 2.82 | 7.0 | 0.265 | 0.1670 | 0.2 |
| 117 | 2.85 | 7.0 | 0.133 | 0.1646 | 0.1 |
| 118 | 2.86 | 7.0 | 0.152 | 0.1577 | 0.1 |
| 119 | 2.89 | 7.0 | 0.112 | 0.1534 | 0.1 |
| 120 | 2.91 | 7.0 | 0.084 | 0.1562 | 0.0 |
| 121 | 2.93 | 7.0 | 0.156 | 0.1552 | 0.1 |
| 122 | 2.95 | 7.0 | 0.147 | 0.1600 | 0.1 |
| 123 | 2.98 | 6.9 | 0.156 | 0.1632 | 0.1 |
| 124 | 2.99 | 6.9 | 0.156 | 0.1563 | 0.1 |
| 125 | 3.02 | 6.9 | 0.176 | 0.1503 | 0.1 |
| 126 | 3.04 | 6.9 | 0.198 | 0.1560 | 0.2 |
| 127 | 3.07 | 6.9 | 0.285 | 0.1556 | 0.4 |
| 128 | 3.10 | 6.9 | 0.221 | 0.1836 | 0.2 |
| 129 | 3.14 | 6.9 | 0.541 | 0.1436 | 1.3 |
| 130 | 3.17 | 6.9 | 0.434 | 0.1702 | 1.2 |
| 131 | 3.26 | 6.9 | 0.169 | 0.1514 | 0.1 |
| 132 | 3.33 | 6.9 | 0.085 | 0.1752 | 0.0 |
| 133 | 3.36 | 6.9 | 0.087 | 0.1617 | 0.0 |
| 134 | 3.44 | 6.9 | 0.072 | 0.1664 | 0.0 |
| 135 | 3.46 | 6.9 | 0.072 | 0.1566 | 0.0 |
| 136 | 3.48 | 6.9 | 0.059 | 0.1703 | 0.0 |
| 137 | 3.51 | 6.9 | 0.061 | 0.1535 | 0.0 |
| 138 | 3.54 | 6.9 | 0.043 | 0.1699 | 0.0 |
| 139 | 3.55 | 6.9 | 0.069 | 0.1488 | 0.0 |
| 140 | 3.57 | 6.9 | 0.044 | 0.1641 | 0.0 |
| 141 | 3.59 | 6.9 | 0.080 | 0.1570 | 0.0 |
| 142 | 3.63 | 6.9 | 0.110 | 0.1323 | 0.0 |
| 143 | 3.67 | 6.9 | 0.049 | 0.1733 | 0.0 |
| 144 | 3.74 | 6.9 | 0.122 | 0.1675 | 0.0 |
| 145 | 3.88 | 6.9 | 0.014 | 0.3720 | 0.0 |
| 146 | 3.93 | 6.9 | 0.075 | 0.6513 | 0.0 |
| 147 | 4.13 | 6.8 | 0.146 | 0.4308 | 0.0 |
| 148 | 4.25 | 6.8 | 0.045 | 0.3463 | 0.0 |
| 149 | 4.30 | 6.8 | 0.069 | 0.4032 | 0.0 |
| 150 | 4.50 | 6.8 | 0.073 | 0.3238 | 0.0 |
| 151 | 4.61 | 6.8 | 0.122 | 0.4674 | 0.0 |
| 152 | 4.80 | 6.7 | 0.053 | 0.4117 | 0.0 |
| 153 | 4.87 | 6.7 | 0.057 | 0.3953 | 0.0 |
| 154 | 4.98 | 6.7 | 0.019 | 0.6990 | 0.0 |
| 155 | 5.10 | 6.7 | 0.036 | 0.7346 | 0.0 |
| 156 | 5.27 | 6.7 | 0.098 | 0.4916 | 0.0 |
| 157 | 5.69 | 6.6 | 0.024 | 0.5435 | 0.0 |
| 158 | 5.80 | 6.6 | 0.076 | 0.3297 | 0.0 |
| 159 | 5.86 | 6.6 | 0.110 | 0.3425 | 0.0 |
| 160 | 5.91 | 6.6 | 0.066 | 0.3358 | 0.0 |
| 161 | 5.98 | 6.6 | 0.135 | 0.3006 | 0.0 |
| 162 | 6.06 | 6.6 | 0.094 | 0.4104 | 0.0 |
| 163 | 6.11 | 6.5 | 0.142 | 0.3511 | 0.0 |
| 164 | 6.25 | 6.5 | 0.059 | 0.3252 | 0.0 |
| 165 | 6.32 | 6.5 | 0.033 | 0.3155 | 0.0 |
| 166 | 6.51 | 6.5 | 0.048 | 0.3280 | 0.0 |
| 167 | 6.55 | 6.5 | 0.032 | 0.3693 | 0.0 |
| 168 | 6.63 | 6.5 | 0.007 | 0.1297 | 0.0 |
| 169 | 6.90 | 6.4 | 0.052 | 0.3464 | 0.0 |
| 170 | 6.99 | 6.4 | 0.082 | 0.3377 | 0.0 |
| 171 | 7.06 | 6.4 | 0.095 | 0.3519 | 0.0 |
| 172 | 7.21 | 6.3 | 0.039 | 0.4937 | 0.0 |
| 173 | 7.34 | 6.3 | 0.050 | 0.4750 | 0.0 |
| 174 | 7.39 | 6.3 | 0.066 | 0.2697 | 0.0 |
| 175 | 7.54 | 6.3 | 0.161 | 0.2887 | 0.0 |
| 176 | 7.64 | 6.3 | 0.107 | 0.3838 | 0.0 |
| 177 | 8.36 | 6.1 | 0.022 | 0.1551 | 0.0 |
| 178 | 8.86 | 6.0 | 0.023 | 0.1996 | 0.0 |
| 179 | 9.38 | 5.9 | 0.078 | 0.2439 | 0.0 |
| 180 | 9.57 | 5.8 | 0.062 | 0.1496 | 0.0 |

The heat capacity comes to 1.24 MJ/(m³ K), and the last column to 0.115 W/(m K). The mean mode moves at 0.19 km/s and has a width of 0.16 THz, against a mean spacing between branches of 9.58/180 = 0.053 THz. Weighted by the particle conductivity, the median speed is 1.23 km/s, the median lifetime 2.0 ps and the median mean free path 6.0 nm.

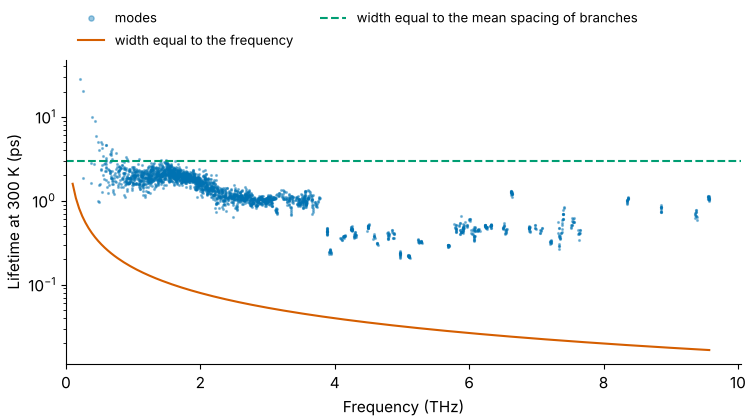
The lifetimes at 300 K of 2,500 modes of S29, picked at random from the mesh's distinct wave vectors. Modes below the dashed line overlap their neighbours, as do some above it where branches crowd. Below the solid line a mode would hardly oscillate, and none of those drawn lies there.

#### The conductivity

Conductivities are in W/(m K). x, y and z are the Cartesian axes in which the conventional cell's unit vectors are a = (1.000, 0.019, −0.001), b = (0.320, 0.947, −0.002), c = (0.001, 0.002, 1.000).

| T (K) | xx | yy | zz | yz | xz | xy | Mean as particles | Mean between branches | Mean in total | Width ÷ frequency, capped at 100%, mean by heat capacity |
| --- | --- | --- | --- | --- | --- | --- | --- | --- | --- | --- |
| 50 | 1.161 | 1.076 | 0.420 | 0.003 | 0.006 | 0.271 | 0.740 | 0.146 | 0.886 | 0.9% |
| 100 | 0.733 | 0.689 | 0.252 | 0.001 | 0.003 | 0.109 | 0.350 | 0.208 | 0.558 | 2.0% |
| 150 | 0.594 | 0.562 | 0.207 | 0.001 | 0.002 | 0.065 | 0.231 | 0.223 | 0.454 | 3.0% |
| 200 | 0.520 | 0.495 | 0.188 | 0.001 | 0.002 | 0.046 | 0.173 | 0.228 | 0.401 | 4.0% |
| 300 | 0.438 | 0.421 | 0.170 | 0.000 | 0.001 | 0.028 | 0.115 | 0.228 | 0.343 | 6.0% |
| 400 | 0.392 | 0.380 | 0.163 | 0.000 | 0.000 | 0.021 | 0.086 | 0.226 | 0.312 | 8.0% |
| 500 | 0.362 | 0.352 | 0.159 | 0.000 | 0.000 | 0.018 | 0.069 | 0.222 | 0.291 | 10.0% |
| 600 | 0.340 | 0.332 | 0.157 | 0.000 | 0.000 | 0.016 | 0.057 | 0.219 | 0.276 | 12.0% |
| 750 | 0.315 | 0.310 | 0.156 | 0.000 | 0.000 | 0.015 | 0.046 | 0.215 | 0.260 | 15.0% |
| 900 | 0.297 | 0.294 | 0.155 | 0.000 | 0.000 | 0.014 | 0.038 | 0.211 | 0.249 | 18.0% |

At 300 K the principal values are 0.170, 0.400 and 0.459, and the terms between branches give 67% of the mean. From 300 to 600 K the mean goes as T to the power −0.31, where particles with a classical heat capacity would give −1. The value at 50 K hangs on few modes, and is the least sure.

With the heat capacity C, the mean conductivity gives the diffusivity κ/C, which sets how fast a change of temperature spreads, and the effusivity √(κC), which sets how much heat a surface takes up.

| T (K) | κ (W/(m K)) | C (MJ/(m³ K)) | Diffusivity (mm²/s) | Effusivity (W √s/(m² K)) |
| --- | --- | --- | --- | --- |
| 100 | 0.558 | 1.06 | 0.526 | 770 |
| 300 | 0.343 | 1.24 | 0.277 | 650 |
| 600 | 0.276 | 1.26 | 0.219 | 590 |

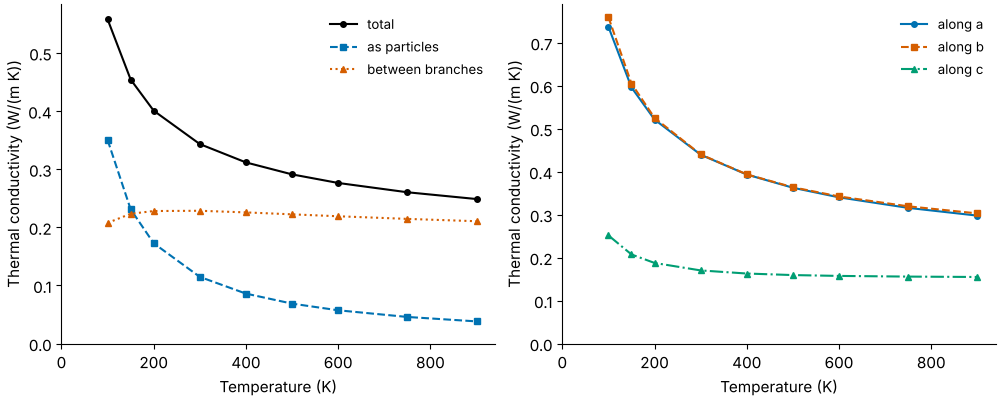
The lattice's thermal conductivity of S29, from the first run (on a mesh, with Lorentzian lines), as the mean over directions with its two parts (left), and in total along the conventional cell's axes (right).

#### Which phonons carry it

| Frequency (THz) | Particle conductivity at 300 K (mW/(m K)) |
| --- | --- |
| 0.00 to 0.48 | 58.9 |
| 0.48 to 0.96 | 27.5 |
| 0.96 to 1.44 | 8.6 |
| 1.44 to 1.92 | 7.0 |
| 1.92 to 2.39 | 6.4 |
| 2.39 to 2.87 | 1.9 |
| 2.87 to 3.35 | 4.0 |
| 3.35 to 3.83 | 0.2 |
| 3.83 to 4.31 | 0.0 |
| 4.31 to 4.79 | 0.0 |
| 4.79 to 5.27 | 0.0 |
| 5.27 to 5.75 | 0.0 |
| 5.75 to 6.23 | 0.1 |
| 6.23 to 6.71 | 0.0 |
| 6.71 to 7.18 | 0.0 |
| 7.18 to 7.66 | 0.1 |
| 7.66 to 8.14 | 0.0 |
| 8.14 to 8.62 | 0.0 |
| 8.62 to 9.10 | 0.0 |
| 9.10 to 9.58 | 0.0 |

| Mean free path up to (nm) | Share of the particle conductivity |
| --- | --- |
| 0.12 | 0.5% |
| 0.24 | 2.2% |
| 0.48 | 7.8% |
| 0.96 | 19.9% |
| 1.9 | 30.6% |
| 3.9 | 40.7% |
| 7.7 | 55.9% |
| 15 | 75.9% |
| 31 | 95.0% |

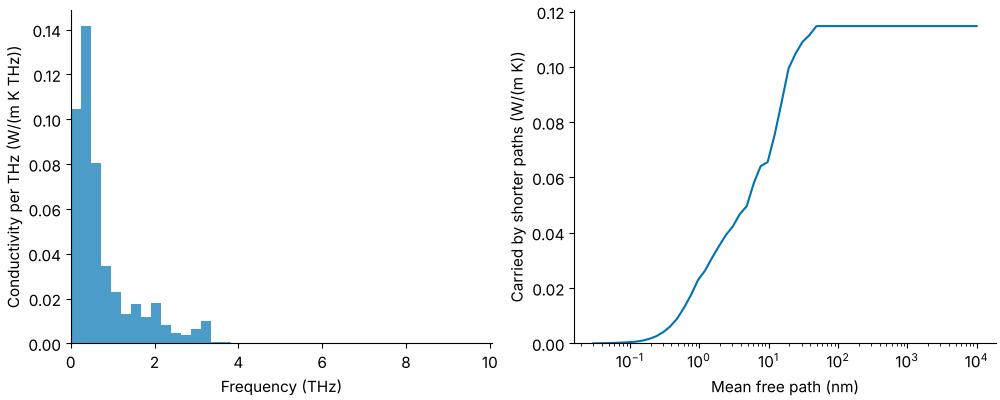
Which phonons of S29 carry the particle part of the conductivity at 300 K, by frequency (left) and accumulated over mean free path (right). Half of it comes from under 0.4 THz, and half from paths shorter than 6.0 nm.

Walls a distance L apart add a rate of about v/L to each mode. This is the mean conductivity with them, taking the terms between branches as unchanged, beside that of an isotopically pure crystal.

| T (K) | Large crystal | L = 10 nm | L = 30 nm | L = 100 nm | L = 1,000 nm | No isotopes |
| --- | --- | --- | --- | --- | --- | --- |
| 100 | 0.558 | 0.354 | 0.420 | 0.488 | 0.548 | 0.558 |
| 300 | 0.343 | 0.300 | 0.320 | 0.334 | 0.342 | 0.343 |
| 600 | 0.276 | 0.261 | 0.269 | 0.274 | 0.276 | 0.276 |

#### Convergence

At 300 K, as means over directions in W/(m K):

| Run | Wave vectors | Range of the constants (Å) | As particles | Between branches | Total |
| --- | --- | --- | --- | --- | --- |
| Main | 72 | 6.86 | 0.115 | 0.228 | 0.343 |
| Coarser mesh | 24 | 6.86 | 0.098 | 0.231 | 0.329 |
| Coarser mesh and shorter range | 24 | 5.62 | 0.138 | 0.234 | 0.372 |

The runs' differences give an error bar on the mean at 300 K. Where the finer mesh gives more, what a mesh misses is taken to go as its spacing.

| Source | Arithmetic | Change (W/(m K)) |
| --- | --- | --- |
| Mesh, carried on to an endless one | (0.343 − 0.329)/(∛(72/24) − 1) | 0.032 |
| Range of the constants | 0.372 − 0.329 | 0.043 |

The root of the sum of their squares is 0.054 W/(m K).

A finite mesh misses the longest sound waves, and relaxation times treat collisions that keep the crystal momentum as if they resisted the flow. Both tend to make the value too low, and leaving out four-phonon scattering and defects makes it too high.

### The polymorph's values

At 300 K the mean is 0.34 ± 0.05 W/(m K). That bar is the mean's alone, and covers the mesh and the range of the third-order constants, but those constants weren't tested against DFT for S29. It doesn't cover the harmonic supercell's size, four-phonon scattering, the shift of frequencies with temperature or defects, which may matter more.

At 300 K S29 conducts 0.439, 0.440 and 0.170 W/(m K) along its conventional axes a, b and c. Half of its particle part comes from mean free paths under 6.0 nm, and grains of 30 nm would bring the mean down to 0.320 W/(m K).

This is the lattice's part alone. If it is a metal, as in the DFT that relaxed it, the electrons carry heat too and scatter the phonons, and both are left out. For these phonons DFT's structure of S29 was relaxed afresh in PET-MAD, which changed it by −0.5% in volume and up to 0.40 Å in an atom's place. The phonons are those of the result, which can differ from the search's structure too. With the force constants interpolated between the supercell's own wave vectors, S29 has imaginary modes down to 0.41i THz, which are left out of any sum that meets them. At q = (0, 1/2, 1/2) in the conventional cell's reciprocal axes, interpolation gives 0.41i THz, and a supercell that holds that wave vector gives 0.52 THz. So that mode is an artefact of the interpolation. False softness tends to overstate the atoms' thermal motion, and makes other values that hang on the lowest modes less sure. The potential has no spins, so magnetic order, its heat capacity and its coupling to the lattice are left out. In S29 44% of the rms force at 600 K isn't harmonic, so its values at that temperature and above are rough. For V in S29 42% of the rms force isn't harmonic at 300 K, so that element's motion is rough from there. No separate long-range electric term is added to the phonons, so the splitting of longitudinal from transverse optical modes is missing at Γ and rough near it. The values are for a perfect crystal, and assume that the phase survives at each temperature.



## Powder patterns and thermal motion of polymorph S29

DFT here is VASP in r²SCAN+rVV10.

The potential here is PET-MAD (pet-mad-s v1.6.0), an open one that learned r²SCAN and covers these elements. It has no spin–orbit coupling, and no bar covers that. Po is given a mass of 208.98, and the heat and damage of radioactive decay are left out.

A powder pattern is how a laboratory would recognise the phase. The lines' places follow from the cell by Bragg's law, λ = 2d sin θ, and their strengths from the structure factor F = Σ f·exp(−2π² g·U·g)·exp(2πi g·r), summed over the atoms. Here g is the reciprocal vector of length 1/d, r an atom's place, U its tensor of mean square displacements, and f its scattering strength. For X-rays f starts at the atomic number and falls with sin θ/λ, and for neutrons it's a fixed length, which doesn't grow with the atomic number. Both come from standard tables for neutral, natural atoms. The wavelength is set to λ = 1.5406 Å (copper Kα₁) throughout.

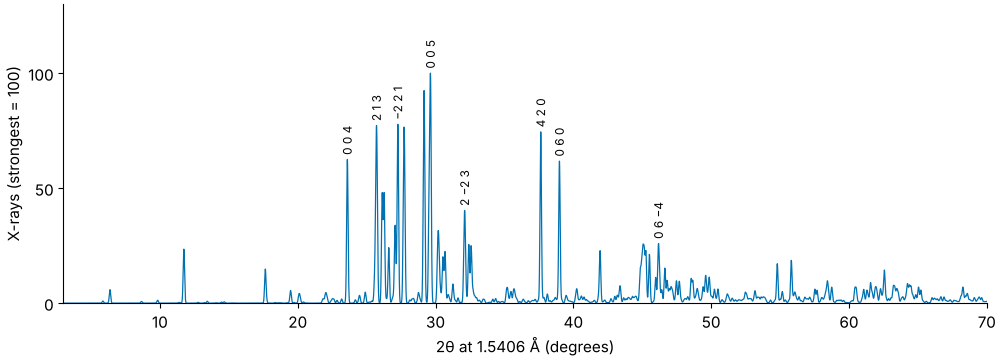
The calculated powder pattern of S29, for X-rays. Lines are given a full width of 0.12°, and some strong peaks are labelled, in the conventional cell of S29, by the reflection that adds the most at their top.

### Polymorph S29

DFT's static cell, in P1, has a = 9.500, b = 14.526 and c = 14.941 Å, with α = 89.8°, β = 89.9° and γ = 71.8°. The thermal strain comes from PET-MAD's phonons in twelve strained cells. To first order it is the elastic compliance times Σ E·γ/V, where E is a mode's energy with its zero-point part, γ its Grüneisen tensor and V the volume. At 300 K that gives 0.57%, 0.34% and 0.84% along a, b and c. The cell then has a = 9.554, b = 14.575 and c = 15.066 Å, with α = 89.7°, β = 89.9° and γ = 71.8°, which is 1.8% larger in volume. The fractional coordinates are left as DFT's.

#### Thermal motion

An atom of mass m has U = Σ E·e·e*/(m·ω²), averaged over the mesh's wave vectors and summed over the branches, where E is a mode's energy with its zero-point part and e the atom's part of its eigenvector. These come from PET-MAD's harmonic phonons, on a mesh of 8×6×6. A finite mesh misses a little of the longest waves' motion. At 300 K the distinct sites have the following, in Å², with B = 8π²U for the mean.

| Element and Wyckoff letter | x | y | z | Least U | Middle | Greatest | Mean U | B |
| --- | --- | --- | --- | --- | --- | --- | --- | --- |
| V a | 0.5009 | 0.0003 | 0.5927 | 0.0126 | 0.0143 | 0.0164 | 0.0144 | 1.14 |
| V a | 0.2528 | 0.1727 | 0.5875 | 0.0108 | 0.0139 | 0.0250 | 0.0166 | 1.31 |
| V a | 0.7595 | 0.9552 | 0.4299 | 0.0121 | 0.0148 | 0.0177 | 0.0149 | 1.17 |
| V a | 0.5784 | 0.3943 | 0.4236 | 0.0130 | 0.0185 | 0.0208 | 0.0174 | 1.38 |
| V a | 0.4950 | 0.4986 | 0.6050 | 0.0141 | 0.0173 | 0.0187 | 0.0167 | 1.32 |
| V a | 0.9752 | 0.1757 | 0.5853 | 0.0107 | 0.0151 | 0.0229 | 0.0162 | 1.28 |
| V a | 0.1467 | 0.2347 | 0.4295 | 0.0120 | 0.0143 | 0.0189 | 0.0151 | 1.19 |
| V a | 0.8531 | 0.7684 | 0.4310 | 0.0118 | 0.0147 | 0.0196 | 0.0154 | 1.21 |
| V a | 0.0310 | 0.8292 | 0.5886 | 0.0107 | 0.0148 | 0.0228 | 0.0161 | 1.27 |
| V a | 0.7470 | 0.8275 | 0.5908 | 0.0110 | 0.0138 | 0.0215 | 0.0154 | 1.22 |
| V a | 0.4303 | 0.5996 | 0.4334 | 0.0133 | 0.0181 | 0.0209 | 0.0174 | 1.38 |
| V a | 0.2417 | 0.0455 | 0.4281 | 0.0129 | 0.0159 | 0.0177 | 0.0155 | 1.23 |
| Sr a | 0.2452 | 0.0031 | 0.8290 | 0.0139 | 0.0144 | 0.0204 | 0.0162 | 1.28 |
| Sr a | 0.7554 | 0.9986 | 0.8293 | 0.0136 | 0.0143 | 0.0203 | 0.0161 | 1.27 |
| Sr a | 0.9283 | 0.1705 | 0.1860 | 0.0141 | 0.0151 | 0.0226 | 0.0173 | 1.36 |
| Sr a | 0.0727 | 0.8317 | 0.1855 | 0.0142 | 0.0151 | 0.0223 | 0.0172 | 1.36 |
| Sr a | 0.5885 | 0.3375 | 0.8176 | 0.0148 | 0.0184 | 0.0231 | 0.0188 | 1.48 |
| Sr a | 0.0867 | 0.3375 | 0.8104 | 0.0181 | 0.0217 | 0.0245 | 0.0214 | 1.69 |
| Sr a | 0.2508 | 0.5022 | 0.2034 | 0.0172 | 0.0188 | 0.0242 | 0.0201 | 1.59 |
| Sr a | 0.4068 | 0.1698 | 0.1912 | 0.0146 | 0.0184 | 0.0186 | 0.0172 | 1.36 |
| Sr a | 0.9167 | 0.6634 | 0.8109 | 0.0184 | 0.0214 | 0.0242 | 0.0214 | 1.69 |
| Sr a | 0.4134 | 0.6638 | 0.8198 | 0.0146 | 0.0183 | 0.0235 | 0.0188 | 1.49 |
| Sr a | 0.5883 | 0.8321 | 0.1933 | 0.0145 | 0.0187 | 0.0192 | 0.0175 | 1.38 |
| Sr a | 0.7441 | 0.5000 | 0.1984 | 0.0174 | 0.0191 | 0.0249 | 0.0205 | 1.62 |
| Po a | 0.4978 | 0.9996 | 0.0059 | 0.0126 | 0.0135 | 0.0252 | 0.0171 | 1.35 |
| Po a | 0.8290 | 0.8313 | 0.0068 | 0.0129 | 0.0143 | 0.0298 | 0.0190 | 1.50 |
| Po a | 0.9337 | 0.1458 | 0.4096 | 0.0114 | 0.0140 | 0.0244 | 0.0166 | 1.31 |
| Po a | 0.0625 | 0.8573 | 0.4086 | 0.0111 | 0.0143 | 0.0248 | 0.0167 | 1.32 |
| Po a | 0.6441 | 0.2950 | 0.5788 | 0.0142 | 0.0182 | 0.0241 | 0.0188 | 1.49 |
| Po a | 0.7961 | 0.0092 | 0.6036 | 0.0124 | 0.0144 | 0.0195 | 0.0154 | 1.22 |
| Po a | 0.0820 | 0.8320 | 0.7730 | 0.0104 | 0.0126 | 0.0158 | 0.0129 | 1.02 |
| Po a | 0.9201 | 0.1710 | 0.7699 | 0.0105 | 0.0128 | 0.0159 | 0.0131 | 1.03 |
| Po a | 0.7412 | 0.0053 | 0.2497 | 0.0102 | 0.0127 | 0.0172 | 0.0134 | 1.06 |
| Po a | 0.2585 | 0.9960 | 0.2483 | 0.0104 | 0.0127 | 0.0174 | 0.0135 | 1.07 |
| Po a | 0.6650 | 0.1669 | 0.0071 | 0.0137 | 0.0153 | 0.0257 | 0.0182 | 1.44 |
| Po a | 0.0014 | 0.0013 | 0.0089 | 0.0125 | 0.0139 | 0.0211 | 0.0158 | 1.25 |
| Po a | 0.8281 | 0.3392 | 0.0051 | 0.0142 | 0.0163 | 0.0222 | 0.0176 | 1.39 |
| Po a | 0.1683 | 0.1712 | 0.0048 | 0.0129 | 0.0144 | 0.0309 | 0.0194 | 1.53 |
| Po a | 0.2821 | 0.4717 | 0.4586 | 0.0144 | 0.0214 | 0.0346 | 0.0235 | 1.85 |
| Po a | 0.4561 | 0.1468 | 0.4457 | 0.0116 | 0.0144 | 0.0210 | 0.0157 | 1.24 |
| Po a | 0.9631 | 0.6553 | 0.5781 | 0.0161 | 0.0184 | 0.0218 | 0.0187 | 1.48 |
| Po a | 0.0458 | 0.3497 | 0.5763 | 0.0166 | 0.0182 | 0.0216 | 0.0188 | 1.48 |
| Po a | 0.4224 | 0.1564 | 0.7380 | 0.0109 | 0.0152 | 0.0202 | 0.0154 | 1.22 |
| Po a | 0.2684 | 0.4943 | 0.7430 | 0.0157 | 0.0169 | 0.0199 | 0.0175 | 1.38 |
| Po a | 0.0875 | 0.3391 | 0.2726 | 0.0119 | 0.0160 | 0.0181 | 0.0153 | 1.21 |
| Po a | 0.5876 | 0.3276 | 0.2572 | 0.0123 | 0.0165 | 0.0187 | 0.0158 | 1.25 |
| Po a | 0.9988 | 0.5026 | 0.0054 | 0.0154 | 0.0209 | 0.0219 | 0.0194 | 1.53 |
| Po a | 0.3342 | 0.3334 | 0.0026 | 0.0152 | 0.0181 | 0.0255 | 0.0196 | 1.55 |
| Po a | 0.1710 | 0.6638 | 0.0075 | 0.0142 | 0.0163 | 0.0261 | 0.0189 | 1.49 |
| Po a | 0.4995 | 0.5007 | 0.0115 | 0.0145 | 0.0178 | 0.0199 | 0.0174 | 1.37 |
| Po a | 0.5442 | 0.8559 | 0.4473 | 0.0117 | 0.0147 | 0.0206 | 0.0157 | 1.24 |
| Po a | 0.7187 | 0.5280 | 0.4594 | 0.0146 | 0.0200 | 0.0334 | 0.0227 | 1.79 |
| Po a | 0.2045 | 0.9910 | 0.6019 | 0.0131 | 0.0145 | 0.0211 | 0.0162 | 1.28 |
| Po a | 0.3514 | 0.7037 | 0.5793 | 0.0142 | 0.0181 | 0.0224 | 0.0182 | 1.44 |
| Po a | 0.7290 | 0.5089 | 0.7375 | 0.0155 | 0.0165 | 0.0192 | 0.0171 | 1.35 |
| Po a | 0.5779 | 0.8432 | 0.7400 | 0.0109 | 0.0150 | 0.0200 | 0.0153 | 1.21 |
| Po a | 0.4101 | 0.6689 | 0.2641 | 0.0123 | 0.0165 | 0.0191 | 0.0159 | 1.26 |
| Po a | 0.9075 | 0.6646 | 0.2717 | 0.0120 | 0.0160 | 0.0178 | 0.0153 | 1.21 |
| Po a | 0.3336 | 0.8346 | 0.0094 | 0.0137 | 0.0152 | 0.0243 | 0.0177 | 1.40 |
| Po a | 0.6621 | 0.6694 | 0.0030 | 0.0152 | 0.0183 | 0.0279 | 0.0205 | 1.62 |

| T (K) | Mean U of V | Mean U of Sr | Mean U of Po |
| --- | --- | --- | --- |
| 0 | 0.0024 | 0.0025 | 0.0015 |
| 100 | 0.0059 | 0.0066 | 0.0059 |
| 200 | 0.0108 | 0.0125 | 0.0115 |
| 300 | 0.0159 | 0.0185 | 0.0172 |
| 400 | 0.0211 | 0.0246 | 0.0229 |
| 600 | 0.0315 | 0.0368 | 0.0342 |
| 900 | 0.0471 | 0.0552 | 0.0513 |

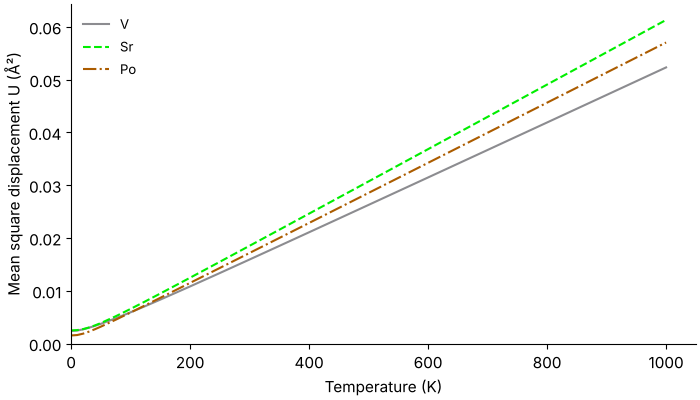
The harmonic mean square displacement along one direction in S29, averaged over directions and over each element's atoms. What remains at 0 K is zero-point motion.

#### The strongest X-ray line, worked through

For 4 2 0, d = 2.3882 Å, so 2θ = 37.63° and sin θ/λ = 0.2094 per Å. Each element's sum is over its atoms in the calculated cell of 60, and holds their phases and thermal factors.

| Element | f (electrons) | Sum, real part | Imaginary part |
| --- | --- | --- | --- |
| V | 16.71 | 6.025 | 0.085 |
| Sr | 29.60 | 11.077 | 0.042 |
| Po | 70.06 | 29.911 | −0.080 |

Adding f times each sum gives |F| = 2524.2 electrons. The line's strength is |F|² times the number of equivalent reflections, 2, times the Lorentz and polarisation factor (1 + cos²2θ)/(sin²θ·cos θ) = 16.5.

#### Lines

From 2θ = 3.1° to 70°, 333 distinct reflections reach 1% of the strongest for X-rays. These are the 150 strongest. Reflections that overlap are listed apart.

| h k l | d (Å) | 2θ (°) | Equivalents | X-ray F (electrons) | X-ray strength (strongest = 100) |
| --- | --- | --- | --- | --- | --- |
| 0 1 0 | 13.8488 | 6.38 | 2 | 114.3 | 8.0 |
| 0 0 2 | 7.5330 | 11.74 | 2 | 422.4 | 31.9 |
| 0 0 3 | 5.0220 | 17.65 | 2 | 493.2 | 19.0 |
| 2 1 1 | 4.5564 | 19.47 | 2 | 241.2 | 3.7 |
| 2 1 −1 | 4.5498 | 19.49 | 2 | 246.5 | 3.9 |
| 0 3 1 | 4.4203 | 20.07 | 2 | 231.6 | 3.2 |
| 0 3 −1 | 4.4072 | 20.13 | 2 | 227.7 | 3.1 |
| 0 0 4 | 3.7665 | 23.60 | 2 | 1404.9 | 84.2 |
| 0 1 −4 | 3.6296 | 24.51 | 2 | 280.1 | 3.1 |
| −1 3 1 | 3.5760 | 24.88 | 2 | 316.1 | 3.8 |
| 1 −3 1 | 3.5696 | 24.92 | 2 | 297.7 | 3.4 |
| 1 0 4 | 3.4798 | 25.58 | 2 | 390.1 | 5.5 |
| 1 0 −4 | 3.4781 | 25.59 | 2 | 351.2 | 4.4 |
| 2 1 3 | 3.4653 | 25.69 | 2 | 1326.9 | 62.9 |
| 2 1 −3 | 3.4566 | 25.75 | 2 | 1322.2 | 62.1 |
| 0 3 3 | 3.4076 | 26.13 | 2 | 1360.1 | 63.7 |
| 0 3 −3 | 3.3897 | 26.27 | 2 | 1367.4 | 63.7 |
| 2 −2 0 | 3.3478 | 26.60 | 2 | 990.3 | 32.5 |
| 2 4 0 | 3.2916 | 27.07 | 2 | 1172.2 | 43.9 |
| −2 2 1 | 3.2695 | 27.25 | 2 | 1324.6 | 55.3 |
| 2 −2 1 | 3.2667 | 27.28 | 2 | 1296.8 | 52.9 |
| 2 4 1 | 3.2195 | 27.69 | 2 | 1425.3 | 61.9 |
| 2 4 −1 | 3.2121 | 27.75 | 2 | 1468.0 | 65.4 |
| 0 4 −2 | 3.1396 | 28.41 | 2 | 302.6 | 2.6 |
| 3 1 1 | 3.1028 | 28.75 | 2 | 338.9 | 3.2 |
| 3 1 −1 | 3.1004 | 28.77 | 2 | 313.3 | 2.8 |
| −2 2 2 | 3.0616 | 29.14 | 2 | 1595.1 | 69.5 |
| 2 −2 2 | 3.0569 | 29.19 | 2 | 1596.6 | 69.4 |
| 2 4 2 | 3.0224 | 29.53 | 2 | 1460.0 | 56.6 |
| 0 0 5 | 3.0132 | 29.62 | 2 | 1716.9 | 77.8 |
| 2 4 −2 | 3.0102 | 29.65 | 2 | 1453.4 | 55.6 |
| 2 1 4 | 2.9612 | 30.16 | 2 | 1030.0 | 26.9 |
| 2 1 −4 | 2.9540 | 30.23 | 2 | 1055.5 | 28.2 |
| 0 1 5 | 2.9476 | 30.30 | 2 | 360.3 | 3.3 |
| 1 −4 0 | 2.9438 | 30.34 | 2 | 351.8 | 3.1 |
| 0 3 4 | 2.9259 | 30.53 | 2 | 1001.9 | 24.8 |
| 3 2 2 | 2.9151 | 30.64 | 2 | 334.1 | 2.7 |
| 0 3 −4 | 2.9108 | 30.69 | 2 | 1016.6 | 25.3 |
| 3 2 −2 | 2.9087 | 30.71 | 2 | 335.7 | 2.8 |
| 1 0 −5 | 2.8592 | 31.26 | 2 | 336.5 | 2.7 |
| 2 −3 0 | 2.8261 | 31.63 | 2 | 368.1 | 3.1 |
| −2 2 3 | 2.7883 | 32.07 | 2 | 1172.6 | 30.6 |
| 2 −2 3 | 2.7829 | 32.14 | 2 | 1173.4 | 30.5 |
| 3 −1 0 | 2.7811 | 32.16 | 2 | 388.1 | 3.3 |
| 2 4 3 | 2.7600 | 32.41 | 2 | 1221.2 | 32.4 |
| 2 4 −3 | 2.7461 | 32.58 | 2 | 1201.4 | 31.0 |
| 1 5 2 | 2.7238 | 32.86 | 2 | 364.0 | 2.8 |
| 2 1 5 | 2.5514 | 35.15 | 2 | 556.8 | 5.7 |
| 2 1 −5 | 2.5456 | 35.23 | 2 | 537.6 | 5.2 |
| 0 3 5 | 2.5294 | 35.46 | 2 | 463.1 | 3.8 |
| 1 5 3 | 2.5274 | 35.49 | 2 | 410.3 | 3.0 |
| 0 3 −5 | 2.5172 | 35.64 | 2 | 465.0 | 3.8 |
| 1 5 −3 | 2.5147 | 35.67 | 2 | 392.7 | 2.7 |
| 0 0 6 | 2.5110 | 35.73 | 2 | 463.2 | 3.8 |
| 4 2 0 | 2.3882 | 37.63 | 2 | 2524.2 | 100.0 |
| 0 6 0 | 2.3081 | 38.99 | 2 | 2389.5 | 82.9 |
| −3 2 3 | 2.2403 | 40.22 | 2 | 469.1 | 3.0 |
| 3 −2 3 | 2.2379 | 40.27 | 2 | 490.8 | 3.3 |
| 4 2 −3 | 2.1546 | 41.89 | 2 | 490.5 | 3.0 |
| 0 0 7 | 2.1523 | 41.94 | 2 | 1515.8 | 28.3 |
| 0 6 3 | 2.1015 | 43.01 | 2 | 499.7 | 2.9 |
| 0 6 −3 | 2.0930 | 43.19 | 2 | 526.5 | 3.2 |
| −3 2 4 | 2.0851 | 43.36 | 2 | 693.3 | 5.5 |
| 3 −2 4 | 2.0825 | 43.42 | 2 | 708.0 | 5.7 |
| 4 2 4 | 2.0192 | 44.85 | 2 | 1275.9 | 17.3 |
| 4 2 −4 | 2.0146 | 44.96 | 2 | 1296.6 | 17.7 |
| −2 2 6 | 2.0108 | 45.05 | 2 | 1577.5 | 26.1 |
| 2 −2 6 | 2.0068 | 45.14 | 2 | 1548.5 | 25.1 |
| 2 4 6 | 2.0017 | 45.26 | 2 | 1649.8 | 28.3 |
| 2 4 −6 | 1.9911 | 45.52 | 2 | 1648.3 | 27.9 |
| 0 6 4 | 1.9727 | 45.97 | 2 | 1221.4 | 15.0 |
| −4 1 3 | 1.9657 | 46.14 | 2 | 844.2 | 7.1 |
| 4 −1 3 | 1.9654 | 46.15 | 2 | 853.9 | 7.3 |
| 2 1 7 | 1.9641 | 46.18 | 2 | 824.1 | 6.7 |
| 0 6 −4 | 1.9634 | 46.20 | 2 | 1221.3 | 14.8 |
| 2 1 −7 | 1.9604 | 46.27 | 2 | 820.3 | 6.7 |
| 0 3 7 | 1.9546 | 46.42 | 2 | 872.8 | 7.5 |
| 0 3 −7 | 1.9467 | 46.62 | 2 | 872.9 | 7.4 |
| 4 5 3 | 1.9459 | 46.64 | 2 | 1145.7 | 12.7 |
| 4 5 −3 | 1.9394 | 46.80 | 2 | 1147.2 | 12.7 |
| −2 5 3 | 1.9338 | 46.95 | 2 | 844.6 | 6.8 |
| 2 −5 3 | 1.9287 | 47.08 | 2 | 863.5 | 7.1 |
| −3 2 5 | 1.9260 | 47.15 | 2 | 588.3 | 3.3 |
| 3 −2 5 | 1.9234 | 47.22 | 2 | 614.9 | 3.6 |
| 2 7 3 | 1.9134 | 47.48 | 2 | 1107.1 | 11.4 |
| 2 7 −3 | 1.9056 | 47.69 | 2 | 1110.0 | 11.4 |
| 0 0 8 | 1.8833 | 48.29 | 2 | 582.0 | 3.0 |
| 4 2 5 | 1.8739 | 48.54 | 2 | 1217.3 | 13.1 |
| 4 2 −5 | 1.8693 | 48.67 | 2 | 1182.7 | 12.3 |
| −4 1 4 | 1.8581 | 48.98 | 2 | 584.2 | 3.0 |
| 4 5 4 | 1.8422 | 49.43 | 2 | 831.6 | 5.9 |
| 0 6 5 | 1.8370 | 49.58 | 2 | 1189.6 | 12.0 |
| 4 5 −4 | 1.8350 | 49.64 | 2 | 891.1 | 6.7 |
| −2 5 4 | 1.8318 | 49.73 | 2 | 617.6 | 3.2 |
| 0 6 −5 | 1.8277 | 49.85 | 2 | 1147.9 | 11.0 |
| 2 −5 4 | 1.8261 | 49.90 | 2 | 617.3 | 3.2 |
| 2 7 4 | 1.8149 | 50.23 | 2 | 858.8 | 6.1 |
| 2 7 −4 | 1.8060 | 50.49 | 2 | 892.8 | 6.5 |
| 4 −1 5 | 1.7424 | 52.47 | 2 | 591.7 | 2.6 |
| −2 5 5 | 1.7215 | 53.16 | 2 | 612.6 | 2.7 |
| 2 −5 5 | 1.7155 | 53.36 | 2 | 624.4 | 2.8 |
| 0 0 9 | 1.6740 | 54.79 | 2 | 669.0 | 3.0 |
| 4 −4 0 | 1.6739 | 54.80 | 2 | 1665.9 | 18.7 |
| −4 4 1 | 1.6640 | 55.15 | 2 | 693.6 | 3.2 |
| 4 −4 1 | 1.6633 | 55.18 | 2 | 730.8 | 3.5 |
| 4 8 0 | 1.6458 | 55.81 | 2 | 1959.5 | 24.8 |
| −2 2 8 | 1.6428 | 55.92 | 2 | 652.1 | 2.7 |
| 2 4 8 | 1.6385 | 56.08 | 2 | 765.2 | 3.7 |
| 2 4 −8 | 1.6308 | 56.37 | 2 | 750.8 | 3.6 |
| 4 2 7 | 1.6008 | 57.53 | 2 | 1045.6 | 6.6 |
| 4 2 −7 | 1.5968 | 57.68 | 2 | 1057.6 | 6.7 |
| 2 1 9 | 1.5810 | 58.32 | 2 | 918.7 | 4.9 |
| 2 1 −9 | 1.5785 | 58.42 | 2 | 930.1 | 5.0 |
| 0 6 7 | 1.5783 | 58.43 | 2 | 976.8 | 5.6 |
| 0 3 9 | 1.5764 | 58.50 | 2 | 872.4 | 4.4 |
| 0 3 −9 | 1.5711 | 58.72 | 2 | 884.3 | 4.5 |
| 0 6 −7 | 1.5700 | 58.77 | 2 | 969.2 | 5.4 |
| −4 4 4 | 1.5308 | 60.42 | 2 | 1143.2 | 7.1 |
| 4 −4 4 | 1.5285 | 60.53 | 2 | 1120.9 | 6.8 |
| −4 1 7 | 1.5162 | 61.07 | 2 | 724.2 | 2.8 |
| 4 −1 7 | 1.5159 | 61.08 | 2 | 728.8 | 2.8 |
| 4 8 4 | 1.5112 | 61.29 | 2 | 1103.1 | 6.4 |
| 4 5 7 | 1.5090 | 61.39 | 2 | 789.0 | 3.2 |
| 4 8 −4 | 1.5051 | 61.57 | 2 | 1124.5 | 6.5 |
| 4 5 −7 | 1.5020 | 61.71 | 2 | 786.1 | 3.2 |
| −2 2 9 | 1.4985 | 61.87 | 2 | 783.8 | 3.1 |
| 2 −2 9 | 1.4960 | 61.98 | 2 | 789.7 | 3.2 |
| 6 6 1 | 1.4906 | 62.23 | 2 | 793.4 | 3.2 |
| 6 6 −1 | 1.4894 | 62.29 | 2 | 859.0 | 3.7 |
| 6 0 2 | 1.4836 | 62.56 | 2 | 1362.3 | 9.3 |
| 6 0 −2 | 1.4832 | 62.58 | 2 | 1378.9 | 9.5 |
| 6 6 2 | 1.4697 | 63.22 | 2 | 1129.4 | 6.2 |
| 6 6 −2 | 1.4675 | 63.33 | 2 | 1142.3 | 6.3 |
| −4 4 5 | 1.4646 | 63.47 | 2 | 856.2 | 3.6 |
| 4 −4 5 | 1.4620 | 63.59 | 2 | 849.6 | 3.5 |
| 6 0 3 | 1.4490 | 64.23 | 2 | 830.9 | 3.3 |
| 6 0 −3 | 1.4485 | 64.26 | 2 | 793.6 | 3.0 |
| 4 8 5 | 1.4478 | 64.29 | 2 | 907.2 | 3.9 |
| −2 8 2 | 1.4458 | 64.39 | 2 | 1365.9 | 8.8 |
| 2 −8 2 | 1.4434 | 64.51 | 2 | 1367.7 | 8.7 |
| 4 8 −5 | 1.4411 | 64.62 | 2 | 851.7 | 3.4 |
| 6 6 3 | 1.4365 | 64.85 | 2 | 889.3 | 3.7 |
| 6 6 −3 | 1.4333 | 65.02 | 2 | 842.0 | 3.3 |
| 2 10 2 | 1.4325 | 65.06 | 2 | 1183.1 | 6.4 |
| 2 10 −2 | 1.4294 | 65.22 | 2 | 1162.5 | 6.2 |
| 2 10 3 | 1.4019 | 66.66 | 2 | 776.5 | 2.6 |
| −2 2 10 | 1.3750 | 68.14 | 2 | 823.9 | 2.8 |
| 2 −2 10 | 1.3728 | 68.26 | 2 | 844.7 | 3.0 |
| 2 4 10 | 1.3728 | 68.27 | 2 | 897.5 | 3.3 |
| 2 4 −10 | 1.3671 | 68.59 | 2 | 905.6 | 3.4 |

### Limits

As a test, six supercells were drawn from the harmonic phonons' own distribution of displacements, with zero-point motion. This is the rms force that the harmonic constants miss in them, as a share of the whole, at the first of 100, 300 and 600 K where it passes 40%. A large share need not shift an element's mean frequency much.

| T (K) | All atoms of S29 | V | Sr | Po |
| --- | --- | --- | --- | --- |
| 300 | 34% | 42% | 30% | 29% |
| 600 | 44% | 50% | 44% | 39% |

Texture, absorption, anomalous scattering and diffuse scattering are left out. The peaks' angles have no error bar, since PET-MAD's relaxed structure is too far from DFT's for their lines to be compared. For these phonons DFT's structure of S29 was relaxed afresh in PET-MAD, which changed it by −0.5% in volume and up to 0.40 Å in an atom's place. Only the thermal motion and expansion come from the result, which can differ from the search's structure too. With the force constants interpolated between the supercell's own wave vectors, S29 has imaginary modes down to 0.41i THz, which are left out of any sum that meets them. At q = (0, 1/2, 1/2) in the conventional cell's reciprocal axes, interpolation gives 0.41i THz, and a supercell that holds that wave vector gives 0.52 THz. So that mode is an artefact of the interpolation. False softness tends to overstate the atoms' thermal motion, and makes other values that hang on the lowest modes less sure. In S29 44% of the rms force at 600 K isn't harmonic, so its values at that temperature and above are rough. For V in S29 42% of the rms force isn't harmonic at 300 K, so that element's motion is rough from there. No separate long-range electric term is added to the phonons, so the splitting of longitudinal from transverse optical modes is missing at Γ and rough near it. No neutron scattering length is tabulated for Po in pymatgen, so there is no neutron pattern.

## Local structure and the atoms' vibrations of polymorph S29

The potential here is PET-MAD (pet-mad-s v1.6.0), an open one that learned r²SCAN and covers these elements. It has no spin–orbit coupling, and no bar covers that. Po is given a mass of 208.98, and the heat and damage of radioactive decay are left out.

Total scattering and X-ray absorption fine structure see distances between atoms, blurred by vibration. Neighbours tend to move together, so the blur is less than their separate motions would give. For two atoms joined by the unit vector d, the mean square relative displacement is σ² = d·U₁·d + d·U₂·d − 2⟨(d·u₁)(d·u₂)⟩, where U is an atom's own mean square displacement and the last term is summed over all the phonons with their phases.

### Polymorph S29

The phonons are PET-MAD's, from a supercell of 240 atoms and a mesh of 8×6×6 wave vectors. Distances are those of its static structure, with no thermal expansion.

#### Near contacts

Each row is a set of contacts that symmetry makes equal, in the first shell of its two elements. Two elements are listed if their shortest distance is within 1.25 times the larger of their nearest-neighbour distances. A shell ends at the widest gap in their distances that begins within 1.35 times the shortest. σ² is in Å². The last column is the share of the two atoms' separate motion at 300 K that their moving together removes.

| Pair | Length (Å) | In the primitive cell | σ² at 20 K | σ² at 100 K | σ² at 200 K | σ² at 300 K | σ² at 450 K | σ² at 600 K | Correlation |
| --- | --- | --- | --- | --- | --- | --- | --- | --- | --- |
| V–V | 2.283 | 1 | 0.0025 | 0.0030 | 0.0042 | 0.0058 | 0.0082 | 0.0107 | 83% |
| V–V | 2.292 | 1 | 0.0026 | 0.0031 | 0.0044 | 0.0060 | 0.0086 | 0.0113 | 83% |
| V–V | 2.374 | 1 | 0.0034 | 0.0045 | 0.0070 | 0.0099 | 0.0145 | 0.0191 | 66% |
| V–V | 2.390 | 1 | 0.0034 | 0.0046 | 0.0072 | 0.0101 | 0.0147 | 0.0194 | 65% |
| V–V | 2.426 | 1 | 0.0034 | 0.0047 | 0.0074 | 0.0105 | 0.0154 | 0.0203 | 64% |
| V–V | 2.431 | 1 | 0.0035 | 0.0049 | 0.0078 | 0.0111 | 0.0162 | 0.0215 | 63% |
| V–V | 2.492 | 1 | 0.0031 | 0.0042 | 0.0065 | 0.0092 | 0.0133 | 0.0176 | 78% |
| V–V | 2.530 | 1 | 0.0054 | 0.0096 | 0.0171 | 0.0250 | 0.0370 | 0.0492 | 32% |
| V–V | 2.535 | 1 | 0.0040 | 0.0068 | 0.0117 | 0.0169 | 0.0249 | 0.0331 | 33% |
| V–V | 2.546 | 1 | 0.0040 | 0.0068 | 0.0115 | 0.0167 | 0.0246 | 0.0326 | 35% |
| V–V | 2.557 | 1 | 0.0059 | 0.0113 | 0.0204 | 0.0299 | 0.0444 | 0.0591 | 25% |
| V–V | 2.561 | 1 | 0.0041 | 0.0066 | 0.0113 | 0.0163 | 0.0240 | 0.0318 | 39% |
| V–V | 2.574 | 1 | 0.0045 | 0.0082 | 0.0144 | 0.0210 | 0.0311 | 0.0413 | 28% |
| Sr–V | 4.112 | 1 | 0.0043 | 0.0082 | 0.0147 | 0.0215 | 0.0319 | 0.0423 | 32% |
| Sr–V | 4.122 | 1 | 0.0045 | 0.0078 | 0.0138 | 0.0202 | 0.0299 | 0.0397 | 37% |
| Sr–V | 4.124 | 1 | 0.0045 | 0.0078 | 0.0140 | 0.0204 | 0.0303 | 0.0402 | 38% |
| Sr–V | 4.128 | 1 | 0.0043 | 0.0082 | 0.0147 | 0.0216 | 0.0321 | 0.0426 | 32% |
| Sr–V | 4.270 | 1 | 0.0050 | 0.0107 | 0.0197 | 0.0290 | 0.0432 | 0.0575 | 26% |
| Sr–V | 4.280 | 1 | 0.0052 | 0.0114 | 0.0211 | 0.0312 | 0.0465 | 0.0618 | 24% |
| Sr–V | 4.339 | 1 | 0.0045 | 0.0088 | 0.0160 | 0.0235 | 0.0349 | 0.0464 | 21% |
| Sr–V | 4.344 | 1 | 0.0045 | 0.0088 | 0.0158 | 0.0232 | 0.0345 | 0.0458 | 22% |
| Sr–V | 4.350 | 1 | 0.0054 | 0.0117 | 0.0217 | 0.0321 | 0.0478 | 0.0635 | 15% |
| Sr–V | 4.353 | 1 | 0.0052 | 0.0108 | 0.0199 | 0.0294 | 0.0437 | 0.0582 | 17% |
| Sr–V | 4.354 | 1 | 0.0045 | 0.0090 | 0.0164 | 0.0241 | 0.0357 | 0.0475 | 23% |
| Sr–V | 4.355 | 1 | 0.0045 | 0.0078 | 0.0139 | 0.0204 | 0.0303 | 0.0402 | 27% |
| Sr–V | 4.357 | 1 | 0.0046 | 0.0093 | 0.0169 | 0.0248 | 0.0369 | 0.0490 | 22% |
| Sr–V | 4.358 | 1 | 0.0045 | 0.0079 | 0.0141 | 0.0207 | 0.0306 | 0.0407 | 27% |
| Sr–V | 4.364 | 1 | 0.0046 | 0.0094 | 0.0172 | 0.0252 | 0.0375 | 0.0499 | 23% |
| Sr–V | 4.377 | 1 | 0.0047 | 0.0096 | 0.0176 | 0.0259 | 0.0385 | 0.0511 | 23% |
| Sr–V | 4.415 | 1 | 0.0050 | 0.0109 | 0.0202 | 0.0298 | 0.0444 | 0.0590 | 20% |
| Sr–V | 4.433 | 1 | 0.0052 | 0.0115 | 0.0213 | 0.0315 | 0.0469 | 0.0624 | 18% |
| Sr–V | 4.494 | 1 | 0.0049 | 0.0104 | 0.0191 | 0.0282 | 0.0419 | 0.0557 | 11% |
| Sr–V | 4.497 | 1 | 0.0048 | 0.0101 | 0.0186 | 0.0274 | 0.0407 | 0.0541 | 13% |
| Sr–V | 4.524 | 1 | 0.0046 | 0.0093 | 0.0170 | 0.0250 | 0.0371 | 0.0493 | 23% |
| Sr–V | 4.538 | 1 | 0.0044 | 0.0086 | 0.0156 | 0.0229 | 0.0339 | 0.0451 | 25% |
| Sr–V | 4.779 | 1 | 0.0044 | 0.0080 | 0.0143 | 0.0210 | 0.0311 | 0.0413 | 29% |
| Sr–V | 4.781 | 1 | 0.0044 | 0.0078 | 0.0140 | 0.0205 | 0.0304 | 0.0404 | 29% |
| V–Po | 2.630 | 1 | 0.0019 | 0.0022 | 0.0031 | 0.0043 | 0.0062 | 0.0081 | 88% |
| V–Po | 2.631 | 1 | 0.0019 | 0.0022 | 0.0031 | 0.0043 | 0.0062 | 0.0081 | 88% |
| V–Po | 2.650 | 1 | 0.0018 | 0.0020 | 0.0029 | 0.0039 | 0.0057 | 0.0074 | 90% |
| V–Po | 2.652 | 1 | 0.0018 | 0.0020 | 0.0029 | 0.0040 | 0.0057 | 0.0075 | 89% |
| V–Po | 2.664 | 1 | 0.0018 | 0.0021 | 0.0030 | 0.0042 | 0.0060 | 0.0079 | 82% |
| V–Po | 2.666 | 1 | 0.0019 | 0.0021 | 0.0031 | 0.0042 | 0.0061 | 0.0080 | 83% |
| V–Po | 2.675 | 1 | 0.0019 | 0.0023 | 0.0033 | 0.0046 | 0.0066 | 0.0087 | 88% |
| V–Po | 2.677 | 1 | 0.0019 | 0.0022 | 0.0033 | 0.0046 | 0.0066 | 0.0086 | 87% |
| V–Po | 2.712 | 1 | 0.0020 | 0.0025 | 0.0037 | 0.0052 | 0.0076 | 0.0099 | 85% |
| V–Po | 2.719 | 1 | 0.0021 | 0.0026 | 0.0039 | 0.0055 | 0.0079 | 0.0105 | 86% |
| V–Po | 2.722 | 1 | 0.0020 | 0.0025 | 0.0038 | 0.0053 | 0.0077 | 0.0101 | 85% |
| V–Po | 2.723 | 1 | 0.0021 | 0.0027 | 0.0041 | 0.0057 | 0.0083 | 0.0110 | 85% |
| V–Po | 2.727 | 1 | 0.0022 | 0.0028 | 0.0044 | 0.0062 | 0.0090 | 0.0119 | 73% |
| V–Po | 2.730 | 1 | 0.0022 | 0.0028 | 0.0044 | 0.0062 | 0.0090 | 0.0119 | 77% |
| V–Po | 2.732 | 1 | 0.0021 | 0.0026 | 0.0040 | 0.0056 | 0.0082 | 0.0107 | 80% |
| V–Po | 2.734 | 1 | 0.0020 | 0.0025 | 0.0038 | 0.0053 | 0.0076 | 0.0101 | 80% |
| V–Po | 2.738 | 1 | 0.0022 | 0.0028 | 0.0044 | 0.0062 | 0.0090 | 0.0119 | 72% |
| V–Po | 2.739 | 1 | 0.0022 | 0.0029 | 0.0047 | 0.0066 | 0.0096 | 0.0127 | 76% |
| V–Po | 2.743 | 1 | 0.0021 | 0.0026 | 0.0040 | 0.0056 | 0.0081 | 0.0107 | 82% |
| V–Po | 2.746 | 1 | 0.0022 | 0.0027 | 0.0042 | 0.0059 | 0.0085 | 0.0113 | 82% |
| V–Po | 2.758 | 1 | 0.0021 | 0.0026 | 0.0039 | 0.0054 | 0.0079 | 0.0104 | 78% |
| V–Po | 2.768 | 1 | 0.0022 | 0.0027 | 0.0041 | 0.0057 | 0.0083 | 0.0109 | 77% |
| V–Po | 2.778 | 1 | 0.0026 | 0.0036 | 0.0060 | 0.0085 | 0.0125 | 0.0166 | 79% |
| V–Po | 2.779 | 1 | 0.0025 | 0.0033 | 0.0054 | 0.0077 | 0.0113 | 0.0149 | 79% |
| V–Po | 2.786 | 1 | 0.0022 | 0.0029 | 0.0046 | 0.0066 | 0.0096 | 0.0126 | 70% |
| V–Po | 2.791 | 1 | 0.0022 | 0.0029 | 0.0046 | 0.0066 | 0.0096 | 0.0126 | 70% |
| V–Po | 2.792 | 1 | 0.0024 | 0.0035 | 0.0057 | 0.0081 | 0.0119 | 0.0157 | 67% |
| V–Po | 2.797 | 1 | 0.0023 | 0.0031 | 0.0048 | 0.0069 | 0.0100 | 0.0132 | 75% |
| V–Po | 2.799 | 1 | 0.0026 | 0.0035 | 0.0056 | 0.0081 | 0.0118 | 0.0156 | 81% |
| V–Po | 2.799 | 1 | 0.0024 | 0.0032 | 0.0050 | 0.0072 | 0.0105 | 0.0138 | 75% |
| V–Po | 2.802 | 1 | 0.0026 | 0.0035 | 0.0056 | 0.0080 | 0.0118 | 0.0156 | 80% |
| V–Po | 2.806 | 1 | 0.0024 | 0.0035 | 0.0058 | 0.0082 | 0.0121 | 0.0160 | 66% |
| V–Po | 2.828 | 1 | 0.0025 | 0.0034 | 0.0055 | 0.0078 | 0.0114 | 0.0151 | 75% |
| V–Po | 2.832 | 1 | 0.0027 | 0.0036 | 0.0059 | 0.0084 | 0.0124 | 0.0164 | 74% |
| V–Po | 2.833 | 1 | 0.0023 | 0.0029 | 0.0045 | 0.0063 | 0.0092 | 0.0122 | 83% |
| V–Po | 2.836 | 1 | 0.0023 | 0.0030 | 0.0047 | 0.0066 | 0.0097 | 0.0128 | 83% |
| V–Po | 2.843 | 1 | 0.0025 | 0.0035 | 0.0057 | 0.0082 | 0.0120 | 0.0159 | 67% |
| V–Po | 2.851 | 1 | 0.0026 | 0.0036 | 0.0059 | 0.0085 | 0.0124 | 0.0164 | 72% |
| V–Po | 2.857 | 1 | 0.0026 | 0.0037 | 0.0062 | 0.0089 | 0.0130 | 0.0172 | 72% |
| V–Po | 2.859 | 1 | 0.0025 | 0.0034 | 0.0055 | 0.0079 | 0.0116 | 0.0154 | 66% |
| V–Po | 2.877 | 1 | 0.0027 | 0.0038 | 0.0063 | 0.0091 | 0.0134 | 0.0178 | 69% |
| V–Po | 2.883 | 1 | 0.0033 | 0.0051 | 0.0089 | 0.0129 | 0.0191 | 0.0253 | 60% |
| V–Po | 2.891 | 1 | 0.0027 | 0.0040 | 0.0066 | 0.0095 | 0.0140 | 0.0185 | 68% |
| V–Po | 2.891 | 1 | 0.0033 | 0.0052 | 0.0090 | 0.0131 | 0.0194 | 0.0257 | 59% |
| V–Po | 2.919 | 1 | 0.0030 | 0.0044 | 0.0075 | 0.0108 | 0.0159 | 0.0211 | 62% |
| V–Po | 2.922 | 1 | 0.0030 | 0.0045 | 0.0076 | 0.0110 | 0.0162 | 0.0215 | 62% |
| V–Po | 2.923 | 1 | 0.0034 | 0.0056 | 0.0099 | 0.0144 | 0.0213 | 0.0283 | 60% |
| V–Po | 2.951 | 1 | 0.0038 | 0.0071 | 0.0128 | 0.0188 | 0.0279 | 0.0371 | 50% |
| V–Po | 3.149 | 1 | 0.0045 | 0.0097 | 0.0180 | 0.0267 | 0.0397 | 0.0528 | 23% |
| V–Po | 3.166 | 1 | 0.0037 | 0.0067 | 0.0120 | 0.0176 | 0.0261 | 0.0346 | 36% |
| V–Po | 3.166 | 1 | 0.0045 | 0.0100 | 0.0186 | 0.0275 | 0.0410 | 0.0546 | 21% |
| V–Po | 3.190 | 1 | 0.0038 | 0.0070 | 0.0127 | 0.0186 | 0.0276 | 0.0367 | 33% |
| V–Po | 3.199 | 1 | 0.0040 | 0.0085 | 0.0156 | 0.0231 | 0.0343 | 0.0456 | 34% |
| V–Po | 3.208 | 1 | 0.0041 | 0.0087 | 0.0161 | 0.0238 | 0.0354 | 0.0471 | 32% |
| V–Po | 3.227 | 1 | 0.0048 | 0.0118 | 0.0223 | 0.0330 | 0.0493 | 0.0656 | 10% |
| V–Po | 3.251 | 1 | 0.0052 | 0.0135 | 0.0257 | 0.0381 | 0.0569 | 0.0757 | 3% |
| Sr–Po | 3.322 | 1 | 0.0026 | 0.0042 | 0.0074 | 0.0109 | 0.0162 | 0.0215 | 65% |
| Sr–Po | 3.323 | 1 | 0.0026 | 0.0043 | 0.0076 | 0.0111 | 0.0164 | 0.0218 | 65% |
| Sr–Po | 3.362 | 1 | 0.0026 | 0.0043 | 0.0077 | 0.0113 | 0.0167 | 0.0222 | 59% |
| Sr–Po | 3.364 | 1 | 0.0026 | 0.0043 | 0.0076 | 0.0112 | 0.0166 | 0.0221 | 58% |
| Sr–Po | 3.378 | 1 | 0.0026 | 0.0044 | 0.0079 | 0.0116 | 0.0172 | 0.0229 | 58% |
| Sr–Po | 3.382 | 1 | 0.0026 | 0.0044 | 0.0079 | 0.0116 | 0.0173 | 0.0229 | 58% |
| Sr–Po | 3.386 | 1 | 0.0026 | 0.0045 | 0.0081 | 0.0119 | 0.0177 | 0.0235 | 56% |
| Sr–Po | 3.393 | 1 | 0.0026 | 0.0046 | 0.0083 | 0.0122 | 0.0182 | 0.0241 | 56% |
| Sr–Po | 3.393 | 1 | 0.0027 | 0.0048 | 0.0086 | 0.0127 | 0.0188 | 0.0250 | 60% |
| Sr–Po | 3.395 | 1 | 0.0027 | 0.0047 | 0.0085 | 0.0125 | 0.0186 | 0.0248 | 52% |
| Sr–Po | 3.396 | 1 | 0.0028 | 0.0049 | 0.0089 | 0.0130 | 0.0193 | 0.0257 | 58% |
| Sr–Po | 3.399 | 1 | 0.0027 | 0.0048 | 0.0086 | 0.0127 | 0.0188 | 0.0250 | 52% |
| Sr–Po | 3.404 | 1 | 0.0031 | 0.0058 | 0.0106 | 0.0156 | 0.0232 | 0.0309 | 58% |
| Sr–Po | 3.407 | 1 | 0.0031 | 0.0058 | 0.0106 | 0.0156 | 0.0233 | 0.0309 | 58% |
| Sr–Po | 3.407 | 1 | 0.0027 | 0.0047 | 0.0085 | 0.0125 | 0.0186 | 0.0248 | 54% |
| Sr–Po | 3.408 | 1 | 0.0030 | 0.0053 | 0.0096 | 0.0142 | 0.0211 | 0.0281 | 58% |
| Sr–Po | 3.409 | 1 | 0.0030 | 0.0054 | 0.0099 | 0.0145 | 0.0216 | 0.0287 | 58% |
| Sr–Po | 3.411 | 1 | 0.0028 | 0.0048 | 0.0087 | 0.0128 | 0.0190 | 0.0252 | 54% |
| Sr–Po | 3.411 | 1 | 0.0030 | 0.0053 | 0.0096 | 0.0142 | 0.0211 | 0.0280 | 60% |
| Sr–Po | 3.412 | 1 | 0.0027 | 0.0048 | 0.0086 | 0.0126 | 0.0188 | 0.0249 | 54% |
| Sr–Po | 3.413 | 1 | 0.0029 | 0.0052 | 0.0094 | 0.0138 | 0.0205 | 0.0273 | 60% |
| Sr–Po | 3.415 | 1 | 0.0027 | 0.0048 | 0.0086 | 0.0127 | 0.0189 | 0.0251 | 54% |
| Sr–Po | 3.454 | 1 | 0.0032 | 0.0059 | 0.0109 | 0.0161 | 0.0239 | 0.0318 | 56% |
| Sr–Po | 3.456 | 1 | 0.0032 | 0.0060 | 0.0111 | 0.0164 | 0.0244 | 0.0324 | 55% |
| Sr–Po | 3.457 | 1 | 0.0029 | 0.0053 | 0.0098 | 0.0144 | 0.0214 | 0.0284 | 51% |
| Sr–Po | 3.459 | 1 | 0.0029 | 0.0054 | 0.0099 | 0.0145 | 0.0216 | 0.0287 | 50% |
| Sr–Po | 3.463 | 1 | 0.0029 | 0.0054 | 0.0098 | 0.0145 | 0.0215 | 0.0286 | 47% |
| Sr–Po | 3.466 | 1 | 0.0029 | 0.0054 | 0.0100 | 0.0147 | 0.0218 | 0.0290 | 47% |
| Sr–Po | 3.476 | 1 | 0.0032 | 0.0060 | 0.0111 | 0.0165 | 0.0245 | 0.0326 | 48% |
| Sr–Po | 3.477 | 1 | 0.0031 | 0.0059 | 0.0109 | 0.0161 | 0.0239 | 0.0318 | 49% |
| Sr–Po | 3.493 | 1 | 0.0034 | 0.0066 | 0.0122 | 0.0180 | 0.0269 | 0.0357 | 50% |
| Sr–Po | 3.495 | 1 | 0.0030 | 0.0058 | 0.0106 | 0.0156 | 0.0232 | 0.0309 | 51% |
| Sr–Po | 3.497 | 1 | 0.0030 | 0.0057 | 0.0104 | 0.0153 | 0.0228 | 0.0303 | 52% |
| Sr–Po | 3.497 | 1 | 0.0029 | 0.0055 | 0.0101 | 0.0148 | 0.0221 | 0.0294 | 50% |
| Sr–Po | 3.497 | 1 | 0.0034 | 0.0067 | 0.0125 | 0.0185 | 0.0276 | 0.0367 | 49% |
| Sr–Po | 3.504 | 1 | 0.0029 | 0.0055 | 0.0101 | 0.0148 | 0.0221 | 0.0294 | 50% |
| Sr–Po | 3.504 | 1 | 0.0034 | 0.0069 | 0.0128 | 0.0189 | 0.0282 | 0.0375 | 52% |
| Sr–Po | 3.505 | 1 | 0.0034 | 0.0069 | 0.0128 | 0.0189 | 0.0282 | 0.0375 | 52% |
| Sr–Po | 3.506 | 1 | 0.0035 | 0.0071 | 0.0133 | 0.0197 | 0.0294 | 0.0390 | 50% |
| Sr–Po | 3.511 | 1 | 0.0035 | 0.0072 | 0.0134 | 0.0198 | 0.0295 | 0.0393 | 49% |
| Sr–Po | 3.521 | 1 | 0.0037 | 0.0082 | 0.0155 | 0.0229 | 0.0342 | 0.0456 | 38% |
| Sr–Po | 3.522 | 1 | 0.0031 | 0.0060 | 0.0110 | 0.0162 | 0.0242 | 0.0321 | 49% |
| Sr–Po | 3.525 | 1 | 0.0031 | 0.0061 | 0.0113 | 0.0167 | 0.0249 | 0.0331 | 48% |
| Sr–Po | 3.526 | 1 | 0.0038 | 0.0082 | 0.0155 | 0.0229 | 0.0342 | 0.0455 | 37% |
| Sr–Po | 3.532 | 1 | 0.0031 | 0.0062 | 0.0114 | 0.0168 | 0.0250 | 0.0333 | 48% |
| Sr–Po | 3.534 | 1 | 0.0031 | 0.0060 | 0.0110 | 0.0163 | 0.0243 | 0.0323 | 45% |
| Sr–Po | 3.534 | 1 | 0.0036 | 0.0076 | 0.0143 | 0.0212 | 0.0316 | 0.0421 | 45% |
| Sr–Po | 3.536 | 1 | 0.0030 | 0.0059 | 0.0108 | 0.0159 | 0.0236 | 0.0314 | 46% |
| Sr–Po | 3.536 | 1 | 0.0037 | 0.0078 | 0.0147 | 0.0218 | 0.0325 | 0.0432 | 44% |
| Sr–Po | 3.536 | 1 | 0.0032 | 0.0064 | 0.0118 | 0.0175 | 0.0260 | 0.0346 | 49% |
| Sr–Po | 3.537 | 1 | 0.0032 | 0.0062 | 0.0114 | 0.0169 | 0.0251 | 0.0334 | 48% |
| Sr–Po | 3.538 | 1 | 0.0032 | 0.0065 | 0.0121 | 0.0178 | 0.0266 | 0.0354 | 49% |
| Sr–Po | 3.542 | 1 | 0.0037 | 0.0077 | 0.0144 | 0.0213 | 0.0318 | 0.0423 | 37% |
| Sr–Po | 3.543 | 1 | 0.0036 | 0.0076 | 0.0142 | 0.0211 | 0.0314 | 0.0418 | 37% |
| Sr–Po | 3.549 | 1 | 0.0034 | 0.0070 | 0.0131 | 0.0193 | 0.0288 | 0.0384 | 43% |
| Sr–Po | 3.550 | 1 | 0.0032 | 0.0064 | 0.0119 | 0.0177 | 0.0263 | 0.0350 | 46% |
| Sr–Po | 3.554 | 1 | 0.0035 | 0.0074 | 0.0138 | 0.0205 | 0.0305 | 0.0406 | 40% |
| Sr–Po | 3.556 | 1 | 0.0032 | 0.0066 | 0.0122 | 0.0180 | 0.0269 | 0.0357 | 46% |
| Sr–Po | 3.564 | 1 | 0.0035 | 0.0073 | 0.0137 | 0.0202 | 0.0302 | 0.0402 | 46% |
| Sr–Po | 3.564 | 1 | 0.0035 | 0.0073 | 0.0137 | 0.0203 | 0.0302 | 0.0402 | 46% |
| Sr–Po | 3.593 | 1 | 0.0033 | 0.0068 | 0.0126 | 0.0187 | 0.0278 | 0.0370 | 43% |
| Sr–Po | 3.596 | 1 | 0.0034 | 0.0071 | 0.0132 | 0.0196 | 0.0292 | 0.0388 | 44% |
| Sr–Po | 3.601 | 1 | 0.0041 | 0.0092 | 0.0174 | 0.0259 | 0.0386 | 0.0514 | 34% |
| Sr–Po | 3.602 | 1 | 0.0034 | 0.0069 | 0.0128 | 0.0189 | 0.0282 | 0.0375 | 43% |
| Sr–Po | 3.604 | 1 | 0.0040 | 0.0091 | 0.0172 | 0.0255 | 0.0380 | 0.0506 | 34% |
| Sr–Po | 3.610 | 1 | 0.0045 | 0.0112 | 0.0215 | 0.0319 | 0.0477 | 0.0635 | 23% |
| Sr–Po | 3.613 | 1 | 0.0034 | 0.0071 | 0.0133 | 0.0197 | 0.0294 | 0.0391 | 40% |
| Sr–Po | 3.615 | 1 | 0.0034 | 0.0073 | 0.0136 | 0.0201 | 0.0300 | 0.0399 | 42% |
| Sr–Po | 3.616 | 1 | 0.0034 | 0.0072 | 0.0135 | 0.0199 | 0.0297 | 0.0395 | 40% |
| Sr–Po | 3.618 | 1 | 0.0046 | 0.0112 | 0.0215 | 0.0320 | 0.0478 | 0.0637 | 22% |
| Sr–Po | 3.620 | 1 | 0.0034 | 0.0073 | 0.0136 | 0.0202 | 0.0300 | 0.0400 | 40% |
| Sr–Po | 3.623 | 1 | 0.0035 | 0.0074 | 0.0138 | 0.0205 | 0.0306 | 0.0407 | 40% |
| Sr–Po | 3.633 | 1 | 0.0039 | 0.0091 | 0.0173 | 0.0256 | 0.0382 | 0.0509 | 28% |
| Sr–Po | 3.634 | 1 | 0.0036 | 0.0079 | 0.0149 | 0.0220 | 0.0329 | 0.0437 | 38% |
| Sr–Po | 3.639 | 1 | 0.0039 | 0.0090 | 0.0171 | 0.0253 | 0.0378 | 0.0503 | 29% |
| Sr–Po | 3.642 | 1 | 0.0038 | 0.0084 | 0.0158 | 0.0234 | 0.0349 | 0.0465 | 41% |
| Sr–Po | 3.643 | 1 | 0.0037 | 0.0081 | 0.0153 | 0.0227 | 0.0338 | 0.0450 | 38% |
| Sr–Po | 3.656 | 1 | 0.0039 | 0.0088 | 0.0166 | 0.0246 | 0.0367 | 0.0488 | 39% |
| Sr–Po | 3.662 | 1 | 0.0038 | 0.0083 | 0.0156 | 0.0231 | 0.0345 | 0.0459 | 40% |
| Sr–Po | 3.664 | 1 | 0.0038 | 0.0086 | 0.0162 | 0.0241 | 0.0359 | 0.0478 | 38% |
| Sr–Po | 3.669 | 1 | 0.0038 | 0.0084 | 0.0158 | 0.0235 | 0.0350 | 0.0466 | 39% |
| Sr–Po | 3.671 | 1 | 0.0038 | 0.0086 | 0.0161 | 0.0240 | 0.0357 | 0.0476 | 36% |
| Sr–Po | 3.671 | 1 | 0.0039 | 0.0089 | 0.0168 | 0.0250 | 0.0373 | 0.0497 | 36% |
| Sr–Po | 3.672 | 1 | 0.0039 | 0.0087 | 0.0164 | 0.0243 | 0.0362 | 0.0482 | 37% |
| Sr–Po | 3.676 | 1 | 0.0038 | 0.0086 | 0.0162 | 0.0240 | 0.0358 | 0.0477 | 36% |
| Sr–Po | 3.677 | 1 | 0.0041 | 0.0096 | 0.0183 | 0.0272 | 0.0406 | 0.0541 | 35% |
| Sr–Po | 3.677 | 1 | 0.0038 | 0.0087 | 0.0163 | 0.0243 | 0.0362 | 0.0482 | 36% |
| Sr–Po | 3.682 | 1 | 0.0040 | 0.0095 | 0.0180 | 0.0267 | 0.0399 | 0.0531 | 34% |
| Sr–Po | 3.686 | 1 | 0.0043 | 0.0103 | 0.0196 | 0.0291 | 0.0434 | 0.0578 | 24% |
| Sr–Po | 3.690 | 1 | 0.0043 | 0.0103 | 0.0197 | 0.0292 | 0.0437 | 0.0581 | 24% |
| Sr–Po | 3.707 | 1 | 0.0038 | 0.0085 | 0.0161 | 0.0239 | 0.0357 | 0.0475 | 35% |
| Sr–Po | 3.709 | 1 | 0.0038 | 0.0086 | 0.0163 | 0.0241 | 0.0360 | 0.0479 | 34% |
| Sr–Po | 3.717 | 1 | 0.0041 | 0.0099 | 0.0189 | 0.0281 | 0.0420 | 0.0559 | 31% |
| Sr–Po | 3.719 | 1 | 0.0037 | 0.0083 | 0.0156 | 0.0231 | 0.0344 | 0.0458 | 29% |
| Sr–Po | 3.720 | 1 | 0.0037 | 0.0084 | 0.0159 | 0.0235 | 0.0351 | 0.0467 | 29% |
| Sr–Po | 3.724 | 1 | 0.0042 | 0.0101 | 0.0192 | 0.0285 | 0.0425 | 0.0566 | 34% |
| Sr–Po | 3.728 | 1 | 0.0042 | 0.0101 | 0.0193 | 0.0286 | 0.0428 | 0.0569 | 26% |
| Sr–Po | 3.728 | 1 | 0.0038 | 0.0086 | 0.0163 | 0.0242 | 0.0361 | 0.0481 | 30% |
| Sr–Po | 3.729 | 1 | 0.0043 | 0.0104 | 0.0199 | 0.0295 | 0.0441 | 0.0587 | 34% |
| Sr–Po | 3.730 | 1 | 0.0042 | 0.0101 | 0.0193 | 0.0286 | 0.0427 | 0.0569 | 31% |
| Sr–Po | 3.730 | 1 | 0.0043 | 0.0104 | 0.0199 | 0.0296 | 0.0442 | 0.0589 | 31% |
| Sr–Po | 3.737 | 1 | 0.0043 | 0.0104 | 0.0198 | 0.0294 | 0.0439 | 0.0585 | 32% |
| Sr–Po | 3.741 | 1 | 0.0038 | 0.0089 | 0.0168 | 0.0249 | 0.0372 | 0.0496 | 29% |
| Sr–Po | 3.742 | 1 | 0.0043 | 0.0104 | 0.0199 | 0.0295 | 0.0441 | 0.0587 | 24% |
| Sr–Po | 3.747 | 1 | 0.0045 | 0.0113 | 0.0216 | 0.0322 | 0.0481 | 0.0641 | 29% |
| Sr–Po | 3.749 | 1 | 0.0043 | 0.0103 | 0.0196 | 0.0291 | 0.0434 | 0.0578 | 28% |
| Sr–Po | 3.751 | 1 | 0.0043 | 0.0103 | 0.0197 | 0.0292 | 0.0437 | 0.0581 | 28% |
| Sr–Po | 3.761 | 1 | 0.0046 | 0.0115 | 0.0220 | 0.0328 | 0.0490 | 0.0653 | 27% |
| Po–Po | 3.258 | 1 | 0.0022 | 0.0048 | 0.0090 | 0.0133 | 0.0199 | 0.0264 | 54% |
| Po–Po | 3.258 | 1 | 0.0022 | 0.0048 | 0.0090 | 0.0133 | 0.0199 | 0.0264 | 55% |
| Po–Po | 3.259 | 1 | 0.0022 | 0.0047 | 0.0089 | 0.0132 | 0.0198 | 0.0263 | 56% |
| Po–Po | 3.261 | 1 | 0.0022 | 0.0048 | 0.0090 | 0.0134 | 0.0199 | 0.0265 | 54% |
| Po–Po | 3.267 | 1 | 0.0025 | 0.0059 | 0.0112 | 0.0167 | 0.0250 | 0.0332 | 70% |
| Po–Po | 3.269 | 1 | 0.0026 | 0.0064 | 0.0122 | 0.0182 | 0.0271 | 0.0361 | 68% |
| Po–Po | 3.290 | 1 | 0.0023 | 0.0050 | 0.0093 | 0.0139 | 0.0207 | 0.0275 | 51% |
| Po–Po | 3.296 | 1 | 0.0023 | 0.0050 | 0.0095 | 0.0140 | 0.0209 | 0.0279 | 50% |
| Po–Po | 3.297 | 1 | 0.0023 | 0.0052 | 0.0098 | 0.0145 | 0.0217 | 0.0288 | 53% |
| Po–Po | 3.303 | 1 | 0.0023 | 0.0052 | 0.0099 | 0.0147 | 0.0219 | 0.0292 | 52% |
| Po–Po | 3.305 | 1 | 0.0023 | 0.0052 | 0.0098 | 0.0146 | 0.0218 | 0.0290 | 49% |
| Po–Po | 3.305 | 1 | 0.0023 | 0.0052 | 0.0099 | 0.0146 | 0.0218 | 0.0291 | 49% |
| Po–Po | 3.310 | 1 | 0.0029 | 0.0078 | 0.0150 | 0.0223 | 0.0333 | 0.0444 | 49% |
| Po–Po | 3.310 | 1 | 0.0026 | 0.0065 | 0.0124 | 0.0185 | 0.0277 | 0.0368 | 61% |
| Po–Po | 3.313 | 1 | 0.0023 | 0.0052 | 0.0098 | 0.0145 | 0.0216 | 0.0287 | 49% |
| Po–Po | 3.313 | 1 | 0.0023 | 0.0051 | 0.0097 | 0.0144 | 0.0214 | 0.0285 | 50% |
| Po–Po | 3.353 | 1 | 0.0029 | 0.0077 | 0.0149 | 0.0222 | 0.0332 | 0.0442 | 51% |
| Po–Po | 3.355 | 1 | 0.0028 | 0.0072 | 0.0138 | 0.0205 | 0.0307 | 0.0408 | 57% |
| Po–Po | 3.383 | 1 | 0.0029 | 0.0076 | 0.0146 | 0.0217 | 0.0325 | 0.0432 | 55% |
| Po–Po | 3.389 | 1 | 0.0032 | 0.0093 | 0.0181 | 0.0269 | 0.0403 | 0.0537 | 46% |
| Po–Po | 3.392 | 1 | 0.0034 | 0.0105 | 0.0205 | 0.0306 | 0.0458 | 0.0610 | 38% |
| Po–Po | 3.393 | 1 | 0.0032 | 0.0093 | 0.0181 | 0.0270 | 0.0404 | 0.0538 | 47% |
| Po–Po | 3.466 | 1 | 0.0036 | 0.0110 | 0.0215 | 0.0321 | 0.0481 | 0.0641 | 38% |
| Po–Po | 3.471 | 1 | 0.0039 | 0.0130 | 0.0255 | 0.0381 | 0.0570 | 0.0760 | 25% |

Where a shell is narrow, a measurement sees its thermal σ² and the static variance of its lengths added together. By kind, and split at any gap of over 0.2 Å, these are:

| Pair | Contacts in the primitive cell | Mean length (Å) | Static variance (Å²) | Thermal σ² at 20 K (Å²) | At 300 K | Range of lengths (Å) | Range of σ² at 300 K |
| --- | --- | --- | --- | --- | --- | --- | --- |
| V–V | 13 | 2.461 | 0.0096 | 0.0038 | 0.0145 | 2.283 to 2.574 | 0.0058 to 0.0299 |
| Sr–V from 4.11 Å | 22 | 4.340 | 0.0154 | 0.0047 | 0.0254 | 4.112 to 4.538 | 0.0202 to 0.0321 |
| Sr–V from 4.78 Å | 2 | 4.780 | 0.0000 | 0.0044 | 0.0207 | 4.779 to 4.781 | 0.0205 to 0.0210 |
| V–Po | 56 | 2.840 | 0.0270 | 0.0026 | 0.0100 | 2.630 to 3.251 | 0.0039 to 0.0381 |
| Sr–Po | 108 | 3.560 | 0.0142 | 0.0035 | 0.0202 | 3.322 to 3.761 | 0.0109 to 0.0328 |
| Po–Po | 24 | 3.326 | 0.0037 | 0.0027 | 0.0193 | 3.258 to 3.471 | 0.0132 to 0.0381 |

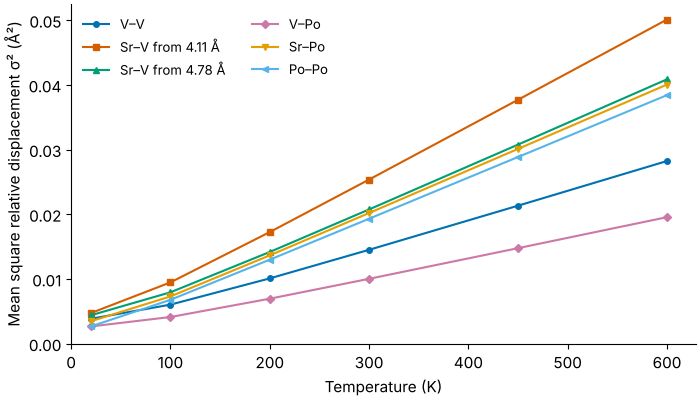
The mean σ² of each kind of near contact in S29. A stiff bond has a small value that rises slowly.

#### Pair distribution

Every pair within 13.5 Å adds a Gaussian of variance σ² at its distance. With ρᵢⱼ(r) the pairs of two elements per Å and per atom, each counted from both of its atoms, ρ the atoms per Å³ and w an element's weight, G(r) = Σ wᵢ·wⱼ·ρᵢⱼ(r)/(⟨w⟩²·r) − 4πr·ρ. Here ρ = 1/32.494. For X-rays w is taken as the atomic number. At 300 K, in 1/Å²:

| r (Å) | X-rays |
| --- | --- |
| 1.20 | −0.46 |
| 1.30 | −0.50 |
| 1.40 | −0.54 |
| 1.50 | −0.58 |
| 1.60 | −0.62 |
| 1.70 | −0.66 |
| 1.80 | −0.70 |
| 1.90 | −0.73 |
| 2.00 | −0.77 |
| 2.10 | −0.81 |
| 2.20 | −0.83 |
| 2.30 | −0.84 |
| 2.40 | −0.87 |
| 2.50 | −0.88 |
| 2.60 | −0.62 |
| 2.70 | −0.14 |
| 2.80 | −0.17 |
| 2.90 | −0.58 |
| 3.00 | −0.83 |
| 3.10 | −0.62 |
| 3.20 | 0.07 |
| 3.30 | 0.85 |
| 3.40 | 1.18 |
| 3.50 | 1.04 |
| 3.60 | 0.83 |
| 3.70 | 0.72 |
| 3.80 | 0.60 |
| 3.90 | 0.37 |
| 4.00 | 0.22 |
| 4.10 | 0.34 |
| 4.20 | 0.71 |
| 4.30 | 1.07 |
| 4.40 | 1.23 |
| 4.50 | 1.27 |
| 4.60 | 1.26 |
| 4.70 | 0.94 |
| 4.80 | 0.19 |
| 4.90 | −0.57 |
| 5.00 | −1.00 |
| 5.10 | −1.13 |
| 5.20 | −1.25 |
| 5.30 | −1.40 |
| 5.40 | −1.44 |
| 5.50 | −1.37 |
| 5.60 | −1.20 |
| 5.70 | −0.94 |
| 5.80 | −0.70 |
| 5.90 | −0.57 |
| 6.00 | −0.53 |
| 6.10 | −0.40 |
| 6.20 | −0.03 |
| 6.30 | 0.57 |
| 6.40 | 1.22 |
| 6.50 | 1.66 |
| 6.60 | 1.69 |
| 6.70 | 1.25 |
| 6.80 | 0.56 |
| 6.90 | −0.11 |
| 7.00 | −0.64 |
| 7.10 | −0.86 |
| 7.20 | −0.65 |
| 7.30 | −0.14 |
| 7.40 | 0.35 |
| 7.50 | 0.59 |
| 7.60 | 0.61 |
| 7.70 | 0.58 |
| 7.80 | 0.62 |
| 7.90 | 0.69 |
| 8.00 | 0.71 |

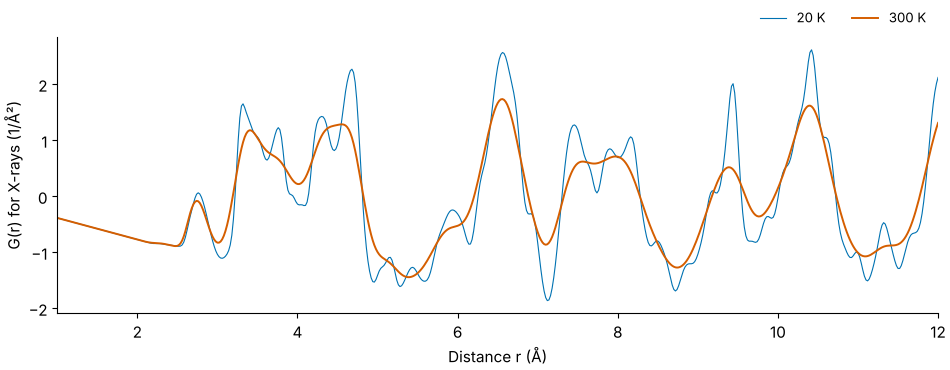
The reduced pair distribution function of S29 at 20 and 300 K, weighted for X-rays. The peaks' widths come from harmonic vibration alone, with no instrument's blur.

#### Kinetic energies and isotopes

An atom's kinetic energy K is half of its share of every mode's energy, and its mean force constant is its mass times its mean square angular frequency. K exceeds the classical 3kT/2 by an amount that, when hot, goes as the force constant over the mass, so among one element's sites the stiffest draws the heavy isotopes most. Modes too soft to count elsewhere are given their classical energy here. For a nominal isotope one unit heavier than the element's mean mass m, whether or not it has one, ln β = (K/kT − 3/2)/(m + 1), to first order in the mass. For the first site below at 300 K that is (40.714/25.852 − 1.5)/(50.94 + 1) = 1.44×10⁻³. Between two phases at equilibrium the difference of their 1000 ln β is the vibrational part of the fractionation, per thousand. In the heaviest elements the nucleus's size matters more.

| Element | Atoms | Nearest neighbour (Å) | K at 20 K (meV) | K at 300 K | K at 600 K | Force constant (N/m) | 1000 ln β at 300 K | At 600 K |
| --- | --- | --- | --- | --- | --- | --- | --- | --- |
| V | 1 | 2.530 | 14.586 | 40.714 | 78.533 | 79 | 1.44 | 0.36 |
| V | 1 | 2.374 | 17.466 | 41.619 | 78.997 | 117 | 2.12 | 0.54 |
| V | 1 | 2.292 | 17.406 | 41.660 | 79.020 | 119 | 2.15 | 0.55 |
| V | 1 | 2.426 | 20.225 | 42.572 | 79.487 | 157 | 2.83 | 0.72 |
| V | 1 | 2.426 | 13.231 | 40.431 | 78.391 | 68 | 1.23 | 0.31 |
| V | 1 | 2.374 | 17.926 | 41.776 | 79.077 | 123 | 2.23 | 0.57 |
| V | 1 | 2.283 | 19.001 | 42.195 | 79.295 | 141 | 2.54 | 0.65 |
| V | 1 | 2.292 | 18.791 | 42.118 | 79.255 | 138 | 2.49 | 0.63 |
| V | 1 | 2.390 | 17.821 | 41.738 | 79.057 | 122 | 2.20 | 0.56 |
| V | 1 | 2.390 | 17.640 | 41.653 | 79.013 | 118 | 2.14 | 0.54 |
| V | 1 | 2.431 | 20.146 | 42.542 | 79.472 | 156 | 2.80 | 0.71 |
| V | 1 | 2.283 | 17.101 | 41.596 | 78.988 | 116 | 2.10 | 0.53 |
| Sr | 1 | 3.362 | 9.276 | 39.564 | 77.950 | 55 | 0.34 | 0.09 |
| Sr | 1 | 3.364 | 9.328 | 39.573 | 77.955 | 56 | 0.35 | 0.09 |
| Sr | 1 | 3.399 | 8.748 | 39.476 | 77.906 | 49 | 0.30 | 0.08 |
| Sr | 1 | 3.395 | 8.783 | 39.482 | 77.909 | 49 | 0.31 | 0.08 |
| Sr | 1 | 3.323 | 8.382 | 39.419 | 77.878 | 45 | 0.28 | 0.07 |
| Sr | 1 | 3.408 | 7.374 | 39.267 | 77.801 | 34 | 0.21 | 0.05 |
| Sr | 1 | 3.456 | 7.697 | 39.312 | 77.824 | 37 | 0.23 | 0.06 |
| Sr | 1 | 3.382 | 8.804 | 39.483 | 77.910 | 49 | 0.31 | 0.08 |
| Sr | 1 | 3.409 | 7.352 | 39.263 | 77.799 | 34 | 0.21 | 0.05 |
| Sr | 1 | 3.322 | 8.398 | 39.423 | 77.879 | 45 | 0.28 | 0.07 |
| Sr | 1 | 3.378 | 8.767 | 39.479 | 77.908 | 49 | 0.31 | 0.08 |
| Sr | 1 | 3.454 | 7.633 | 39.303 | 77.819 | 37 | 0.23 | 0.06 |
| Po | 1 | 3.290 | 6.197 | 39.126 | 77.731 | 58 | not calculated | not calculated |
| Po | 1 | 3.269 | 6.122 | 39.117 | 77.726 | 56 | not calculated | not calculated |
| Po | 1 | 2.666 | 7.516 | 39.430 | 77.885 | 109 | not calculated | not calculated |
| Po | 1 | 2.664 | 7.532 | 39.434 | 77.887 | 110 | not calculated | not calculated |
| Po | 1 | 2.631 | 6.547 | 39.258 | 77.798 | 80 | not calculated | not calculated |
| Po | 1 | 2.734 | 7.630 | 39.412 | 77.875 | 106 | not calculated | not calculated |
| Po | 1 | 2.791 | 6.845 | 39.226 | 77.781 | 75 | not calculated | not calculated |
| Po | 1 | 2.786 | 6.828 | 39.225 | 77.780 | 74 | not calculated | not calculated |
| Po | 1 | 2.859 | 6.691 | 39.199 | 77.767 | 70 | not calculated | not calculated |
| Po | 1 | 2.843 | 6.688 | 39.201 | 77.768 | 70 | not calculated | not calculated |
| Po | 1 | 3.259 | 5.909 | 39.089 | 77.712 | 52 | not calculated | not calculated |
| Po | 1 | 3.305 | 6.120 | 39.115 | 77.725 | 56 | not calculated | not calculated |
| Po | 1 | 3.258 | 5.856 | 39.082 | 77.708 | 50 | not calculated | not calculated |
| Po | 1 | 3.267 | 6.123 | 39.117 | 77.726 | 56 | not calculated | not calculated |
| Po | 1 | 2.650 | 6.736 | 39.359 | 77.850 | 98 | not calculated | not calculated |
| Po | 1 | 2.768 | 7.022 | 39.309 | 77.823 | 89 | not calculated | not calculated |
| Po | 1 | 2.712 | 7.137 | 39.384 | 77.862 | 102 | not calculated | not calculated |
| Po | 1 | 2.719 | 7.165 | 39.392 | 77.866 | 103 | not calculated | not calculated |
| Po | 1 | 2.738 | 6.170 | 39.144 | 77.740 | 61 | not calculated | not calculated |
| Po | 1 | 3.166 | 5.545 | 39.049 | 77.692 | 45 | not calculated | not calculated |
| Po | 1 | 2.806 | 5.998 | 39.109 | 77.722 | 55 | not calculated | not calculated |
| Po | 1 | 2.730 | 6.221 | 39.152 | 77.744 | 62 | not calculated | not calculated |
| Po | 1 | 3.297 | 5.609 | 39.056 | 77.695 | 46 | not calculated | not calculated |
| Po | 1 | 3.259 | 5.776 | 39.075 | 77.705 | 49 | not calculated | not calculated |
| Po | 1 | 3.261 | 5.844 | 39.081 | 77.708 | 50 | not calculated | not calculated |
| Po | 1 | 3.258 | 5.835 | 39.078 | 77.706 | 50 | not calculated | not calculated |
| Po | 1 | 2.758 | 6.994 | 39.306 | 77.821 | 88 | not calculated | not calculated |
| Po | 1 | 2.652 | 6.796 | 39.362 | 77.851 | 98 | not calculated | not calculated |
| Po | 1 | 2.732 | 7.499 | 39.391 | 77.864 | 102 | not calculated | not calculated |
| Po | 1 | 2.630 | 6.560 | 39.258 | 77.798 | 80 | not calculated | not calculated |
| Po | 1 | 3.149 | 5.598 | 39.055 | 77.695 | 46 | not calculated | not calculated |
| Po | 1 | 2.727 | 6.217 | 39.150 | 77.743 | 62 | not calculated | not calculated |
| Po | 1 | 2.739 | 6.176 | 39.145 | 77.740 | 61 | not calculated | not calculated |
| Po | 1 | 2.792 | 6.019 | 39.113 | 77.724 | 56 | not calculated | not calculated |
| Po | 1 | 3.258 | 5.906 | 39.089 | 77.712 | 52 | not calculated | not calculated |
| Po | 1 | 3.258 | 5.757 | 39.073 | 77.704 | 49 | not calculated | not calculated |

### Limits

As a test, six supercells were drawn from the harmonic phonons' own distribution of displacements, with zero-point motion. This is the rms force that the harmonic constants miss in them, as a share of the whole, at the first of 100, 300 and 600 K where it passes 40%. A large share need not shift an element's mean frequency much.

| T (K) | All atoms of S29 | V | Sr | Po |
| --- | --- | --- | --- | --- |
| 300 | 34% | 42% | 30% | 29% |
| 600 | 44% | 50% | 44% | 39% |

The motion is harmonic, so the peaks are symmetric. These values have no error bar of their own. For these phonons DFT's structure of S29 was relaxed afresh in PET-MAD, which changed it by −0.5% in volume and up to 0.40 Å in an atom's place. The phonons are those of the result, which can differ from the search's structure too. With the force constants interpolated between the supercell's own wave vectors, S29 has imaginary modes down to 0.41i THz, which are left out of any sum that meets them. At q = (0, 1/2, 1/2) in the conventional cell's reciprocal axes, interpolation gives 0.41i THz, and a supercell that holds that wave vector gives 0.52 THz. So that mode is an artefact of the interpolation. False softness tends to overstate the atoms' thermal motion, and makes other values that hang on the lowest modes less sure. The potential has no spins, so magnetic order, its heat capacity and its coupling to the lattice are left out. In S29 44% of the rms force at 600 K isn't harmonic, so its values at that temperature and above are rough. For V in S29 42% of the rms force isn't harmonic at 300 K, so that element's motion is rough from there. No separate long-range electric term is added to the phonons, so the splitting of longitudinal from transverse optical modes is missing at Γ and rough near it. The list of V–V contacts stops at a gap after 2.574 Å. The next, at 2.922 Å, is still a close one, so the count doesn't give the coordination number. No neutron scattering length is tabulated for Po in pymatgen, so no G(r) is given for neutrons.
